# Simulated properties of BaSrMo3PbO9, polymorph S1250

The nominal charges in BaSrMo3PbO9 are Ba +2, Sr +2, Mo +4, Pb +2 and O -2. A structure search gave the polymorphs and their orderings their names. “The learned potential” is the interatomic potential of that search. These logs supplement a report on the compound, whose other calculations supply the inputs that aren't derived here.

S1250, an ordered state, as relaxed in r²SCAN+rVV10 with no U, in fractional coordinates:
Pm; a 3.888, b 5.814, c 8.551, α 90.0, β 91.1, γ 90.0
Ba 1b 0.432 0.500 0.139
Sr 1a 0.456 0.000 0.463
Mo 1a 0.925 0.000 0.149
Mo 1b 0.938 0.500 0.492
Mo 1b 0.918 0.500 0.784
Pb 1a 0.314 0.000 0.832
O 2c 0.932 0.754 0.317
O 2c 0.931 0.770 0.637
O 1a 0.427 0.000 0.148
O 1b 0.424 0.500 0.801
O 2c 0.936 0.247 0.969
O 1b 0.435 0.500 0.478
Ba has 12 O at 2.81–2.91 Å; Sr has 11 O at 2.67–2.91 Å; Mo has 6 O at 1.93–2.17 Å; Pb has 5 O at 2.38–2.73 Å; Mo–Mo contacts of 2.50 Å.
By those neighbours, the Ba polyhedra share corners and faces with one another and form sheets; the Sr polyhedra share corners and faces with one another and form sheets; the Mo polyhedra share corners and edges with one another and form a three-dimensional network; no two Pb share an anion. All the bonds between cations and anions together form a three-dimensional network.

A calculation below may use another cell or other axes, or relax the structure again.

## Charges and bonding of BaSrMo3PbO9 in polymorph S1250

It is one ordered structure, in space group Pm.

Bader's analysis divides space at the surfaces across which the electron density has no gradient, so that each nucleus has a basin. The basins were found in the density of all electrons, rebuilt from the projector-augmented waves, with the weights of Yu and Trinkle in critic2. The smooth valence density was then added up in them, since a grid can't resolve the cusps at the nuclei.

The cell has 15 atoms, and these vectors in Å, which fix the axes x, y and z and all fractional coordinates: a₁ = (3.8884, 0.0000, 0.0020); a₂ = (0.0000, 5.8141, 0.0000); a₃ = (-0.1650, 0.0000, 8.5494). The density is that of r²SCAN+rVV10 in VASP at 600 eV, on a 9×6×4 mesh of k-points, and is tabulated on a grid of 60×90×128 points. A Hubbard U − J of 0.6 eV on the d shell of Mo is added, as calculated in VASP for this composition, chosen within the range tried to match HSE06's moment, and the structure is kept as it was relaxed, without a U and with the relaxation's own spins. That relaxation ended with no gap. The spins are collinear, with opposed sublattices, as in the relaxation, which need not be the lowest order.

```
       N       E                     dE             d eps       ncg     rms          rms(c)
DAV:   1     0.281625597526E+04    0.28163E+04   -0.69119E+04 41896   0.240E+03
DAV:   2     0.330956787249E+03   -0.24853E+04   -0.23073E+04 46025   0.108E+03
DAV:   3    -0.275657799831E+03   -0.60661E+03   -0.58673E+03 53923   0.506E+02
DAV:   4    -0.347255216792E+03   -0.71597E+02   -0.70129E+02 63134   0.205E+02
DAV:   5    -0.352929300765E+03   -0.56741E+01   -0.53092E+01 63112   0.546E+01
DAV:   6    -0.353732510586E+03   -0.80321E+00   -0.74550E+00 67790   0.150E+01    0.337E+01
DAV:   7    -0.273694046617E+03    0.80038E+02   -0.30892E+01 63600   0.487E+01    0.182E+01
DAV:   8    -0.267429157034E+03    0.62649E+01   -0.52122E+01 67952   0.425E+01    0.109E+01
DAV:   9    -0.268098547040E+03   -0.66939E+00   -0.43584E+00 59592   0.158E+01    0.937E+00
DAV:  10    -0.268118799736E+03   -0.20253E-01   -0.43389E-01 64920   0.444E+00    0.674E+00
DAV:  11    -0.268161642622E+03   -0.42843E-01   -0.26050E-01 59536   0.426E+00    0.343E+00
DAV:  12    -0.268191218656E+03   -0.29576E-01   -0.28512E-01 60584   0.484E+00    0.979E-01
DAV:  13    -0.268195905425E+03   -0.46868E-02   -0.41053E-02 64832   0.163E+00    0.755E-01
DAV:  14    -0.268197755342E+03   -0.18499E-02   -0.70860E-03 62800   0.626E-01    0.440E-01
DAV:  15    -0.268198561512E+03   -0.80617E-03   -0.34154E-03 67232   0.539E-01    0.157E-01
DAV:  16    -0.268198536587E+03    0.24926E-04   -0.95628E-04 63288   0.258E-01    0.712E-02
DAV:  17    -0.268198575159E+03   -0.38573E-04   -0.24241E-04 64720   0.960E-02    0.741E-02
DAV:  18    -0.268198590010E+03   -0.14851E-04   -0.37561E-05 45976   0.503E-02    0.456E-02
DAV:  19    -0.268198601806E+03   -0.11796E-04   -0.32320E-05 40520   0.343E-02    0.176E-02
DAV:  20    -0.268198601533E+03    0.27298E-06   -0.48814E-06 29040   0.276E-02
   1 F= -.26819860E+03 E0= -.26819435E+03  d E =-.850650E-02  mag=     2.2044
```

This is critic2's table, with the atoms in order of atomic number. Volumes are in bohr³, each of 0.14818 Å³. The last column has the valence electrons in each basin, and the columns cp, ncp and mult, which label the sites, aren't used. Nor are Pop and Lap, the sums of the whole density and its Laplacian, which the cusps spoil.

```
* Integrated atomic properties
# Integrable properties 1 to 4
# Id   cp   ncp   Name  Z   mult     Volume            Pop             Lap          electrons
  1    1    1      O    8   --   8.22980044E+01  9.31281776E+00 -9.72737486E-03  7.31334962E+00
  2    2    2      O    8   --   8.07015301E+01  9.16037849E+00  2.67003293E-02  7.18800790E+00
  3    3    1      O    8   --   8.22987963E+01  9.31283012E+00 -9.73209996E-03  7.31336173E+00
  4    4    3      O    8   --   7.56550186E+01  9.27334601E+00  2.84342195E+00  7.24940070E+00
  5    5    4      O    8   --   7.89677617E+01  9.13684374E+00 -1.41496753E+00  7.16752811E+00
  6    6    2      O    8   --   8.07016856E+01  9.16038045E+00  2.69375931E-02  7.18800998E+00
  7    7    5      O    8   --   8.03919330E+01  9.35486918E+00 -1.39673699E-01  7.29422590E+00
  8    8    6      O    8   --   8.05007244E+01  9.27007380E+00 -2.79046476E+00  7.19507526E+00
  9    9    5      O    8   --   8.03923855E+01  9.35487775E+00 -1.39701983E-01  7.29423400E+00
  10   10   7      Sr   38  --   1.07566547E+02  3.55904954E+01 -3.71676369E-02  8.38083590E+00
  11   11   8      Mo   42  --   6.86128911E+01  3.85941204E+01  3.55826431E-02  1.17734075E+01
  12   12   9      Mo   42  --   6.64353067E+01  4.12899884E+01  1.79849077E+00  1.17720978E+01
  13   13   10     Mo   42  --   6.80815925E+01  4.07808935E+01  1.71011614E+00  1.18076036E+01
  14   14   11     Ba   56  --   1.40820457E+02  6.10978465E+01 -4.75835486E-01  8.43081286E+00
  15   15   12     Pb   82  --   1.30937531E+02  7.79327372E+01 -1.42397885E+00  1.46320489E+01
------------------------------------------------------------------------------------------------
  Sum                            1.30436216E+03  3.78622499E+02 -1.40141232E-11  1.32000000E+02
```

critic2 took 2.6 s, reading the grids included, with 16 threads (AMD EPYC).

The basins hold 132.000 of the cell's 132 valence electrons, and fill 193.29 of its 193.29 Å³. An atom's charge is the valence count that the calculation gives it, less the electrons N in its basin. Its radius is that of a sphere of the basin's volume.

The moments are sums of VASP's spin density in soft-edged spheres round the atoms, as large as can be without overlapping (radii Mo 0.88 Å). They miss the spin between the spheres, so they can lie below VASP's projected moments.

| Site | Atoms | Fractional position | Valence | N | Charge (e) | Volume (Å³) | Radius (Å) | Moment in a sphere (μB) |
| --- | --- | --- | --- | --- | --- | --- | --- | --- |
| Ba | 1 | 0.432 0.500 0.139 | 10 | 8.431 | +1.569 | 20.87 | 1.71 | 0.00 |
| Sr | 1 | 0.456 0.000 0.463 | 10 | 8.381 | +1.619 | 15.94 | 1.56 | 0.00 |
| Mo1 | 1 | 0.925 0.000 0.149 | 14 | 11.773 | +2.227 | 10.17 | 1.34 | +0.97 |
| Mo2 | 1 | 0.938 0.500 0.492 | 14 | 11.772 | +2.228 | 9.84 | 1.33 | -0.28 |
| Mo3 | 1 | 0.918 0.500 0.784 | 14 | 11.808 | +2.192 | 10.09 | 1.34 | +0.41 |
| Pb | 1 | 0.314 0.000 0.832 | 16 | 14.632 | +1.368 | 19.40 | 1.67 | 0.00 |
| O1 | 2 | 0.932 0.754 0.317 | 6 | 7.313 | -1.313 | 12.20 | 1.43 | +0.05, +0.05 |
| O2 | 2 | 0.931 0.770 0.637 | 6 | 7.188 | -1.188 | 11.96 | 1.42 | +0.01, +0.01 |
| O3 | 1 | 0.427 0.000 0.148 | 6 | 7.249 | -1.249 | 11.21 | 1.39 | -0.03 |
| O4 | 1 | 0.424 0.500 0.801 | 6 | 7.168 | -1.168 | 11.70 | 1.41 | -0.01 |
| O5 | 2 | 0.936 0.247 0.969 | 6 | 7.294 | -1.294 | 11.91 | 1.42 | +0.05, +0.05 |
| O6 | 1 | 0.435 0.500 0.478 | 6 | 7.195 | -1.195 | 11.93 | 1.42 | +0.03 |

For an error bar the charges were found again in r²SCAN+U with lighter settings: 500 eV, a 3×2×1 mesh, a grid of 48×72×108 points and no rVV10.

```
* Integrated atomic properties
# Integrable properties 1 to 4
# Id   cp   ncp   Name  Z   mult     Volume            Pop             Lap          electrons
  1    1    1      O    8   --   8.21539959E+01  9.28446718E+00 -3.55443018E-01  7.30974755E+00
  2    2    2      O    8   --   8.06926485E+01  9.13010558E+00  2.82421415E-01  7.19052130E+00
  3    3    1      O    8   --   8.21539959E+01  9.28446718E+00 -3.55443018E-01  7.30974755E+00
  4    4    3      O    8   --   7.52222384E+01  9.24431565E+00 -1.85542404E+00  7.23259800E+00
  5    5    4      O    8   --   7.88254542E+01  9.12899572E+00 -1.50198815E+01  7.17388870E+00
  6    6    2      O    8   --   8.06926485E+01  9.13010558E+00  2.82421415E-01  7.19052130E+00
  7    7    5      O    8   --   8.02769010E+01  9.31969132E+00 -2.14246273E-01  7.29323436E+00
  8    8    6      O    8   --   8.04494560E+01  9.26079068E+00  3.32666971E+01  7.20231934E+00
  9    9    5      O    8   --   8.02769010E+01  9.31969132E+00 -2.14246273E-01  7.29323436E+00
  10   10   7      Sr   38  --   1.07651786E+02  6.95214922E+01 -1.52211321E+00  8.38008862E+00
  11   11   8      Mo   42  --   6.88719488E+01  3.86844869E+01  9.19013910E-02  1.17695770E+01
  12   12   9      Mo   42  --   6.66633724E+01  7.09642039E+01 -2.07875715E+01  1.17755820E+01
  13   13   10     Mo   42  --   6.84555623E+01  3.91491557E+01 -4.29451032E+00  1.18203782E+01
  14   14   11     Ba   56  --   1.40927344E+02  5.86461660E+01  4.23344495E+00  8.42995557E+00
  15   15   12     Pb   82  --   1.31047912E+02  1.66244715E+02  6.46199286E+00  1.46286101E+01
------------------------------------------------------------------------------------------------
  Sum                            1.30436216E+03  5.26312850E+02 -5.47002443E-11  1.32000004E+02
```

critic2 took 0.9 s, reading the grids included, with 16 threads (AMD EPYC).

The error bar is the size of the change in each element's mean. It covers the settings, but neither the functional nor the choice of how to divide space.

| Element | First run (e) | Lighter settings (e) | ± |
| --- | --- | --- | --- |
| Ba | +1.569 | +1.570 | 0.001 |
| Sr | +1.619 | +1.620 | 0.001 |
| Mo | +2.216 | +2.211 | 0.004 |
| Pb | +1.368 | +1.371 | 0.003 |
| O | -1.245 | -1.244 | 0.001 |

Hirshfeld's rule divides space otherwise. It shares the density at each point among the atoms in proportion to their free, neutral densities, and usually gives smaller charges. Here it was applied to the smooth valence density of the first run.

```
* Integrated atomic properties
# Integrable properties 1 to 4
# Id   cp   ncp   Name  Z   mult     Volume            Pop             Lap          electrons
  1    1    1      O    8   --   5.21411889E+01  8.36504784E+00 -2.68193040E+00  6.36560856E+00
  2    2    2      O    8   --   5.27529556E+01  8.30594231E+00 -2.43757863E+00  6.33263627E+00
  3    3    1      O    8   --   5.21411889E+01  8.36504708E+00 -2.68193009E+00  6.36560762E+00
  4    4    3      O    8   --   4.91030605E+01  8.34244748E+00 -2.65689855E+00  6.31737715E+00
  5    5    4      O    8   --   5.19009099E+01  8.29125062E+00 -2.42615213E+00  6.32087259E+00
  6    6    2      O    8   --   5.27529556E+01  8.30594252E+00 -2.43758042E+00  6.33263667E+00
  7    7    5      O    8   --   5.19228863E+01  8.43331050E+00 -2.60508512E+00  6.37148246E+00
  8    8    6      O    8   --   5.17124216E+01  8.38289397E+00 -2.55076500E+00  6.30724318E+00
  9    9    5      O    8   --   5.19228863E+01  8.43331121E+00 -2.60508498E+00  6.37148251E+00
  10   10   7      Sr   38  --   1.56752927E+02  3.68744280E+01  4.07425827E+00  9.65939061E+00
  11   11   8      Mo   42  --   1.12951688E+02  4.01699519E+01  3.94015186E+00  1.33479119E+01
  12   12   9      Mo   42  --   1.12072629E+02  4.28650697E+01  4.05831650E+00  1.33489608E+01
  13   13   10     Mo   42  --   1.13191308E+02  4.23522557E+01  4.13412048E+00  1.33772594E+01
  14   14   11     Ba   56  --   1.83783556E+02  6.24041181E+01  4.56128663E+00  9.73330193E+00
  15   15   12     Pb   82  --   1.59259603E+02  7.87314818E+01  2.31487158E+00  1.54482281E+01
------------------------------------------------------------------------------------------------
  Sum                            1.30436216E+03  3.78622499E+02 -2.11687112E-10  1.32000000E+02
```

critic2 took 9.6 s, reading the grids included, with 16 threads (AMD EPYC).

| Element | Valence | Mean N | Hirshfeld charge (e) | Bader charge (e) |
| --- | --- | --- | --- | --- |
| Ba | 10 | 9.733 | +0.267 | +1.569 |
| Sr | 10 | 9.659 | +0.341 | +1.619 |
| Mo | 14 | 13.358 | +0.642 | +2.216 |
| Pb | 16 | 15.448 | +0.552 | +1.368 |
| O | 6 | 6.343 | -0.343 | -1.245 |

The nominal charges are oxidation states that were assumed with the composition, and not calculated, so they need not be this structure's. Against them the mean Bader charges are Ba +1.57 for +2 (78%), Sr +1.62 for +2 (81%), Mo +2.22 for +4 (55%), Pb +1.37 for +2 (68%) and O -1.24 for -2 (62%).

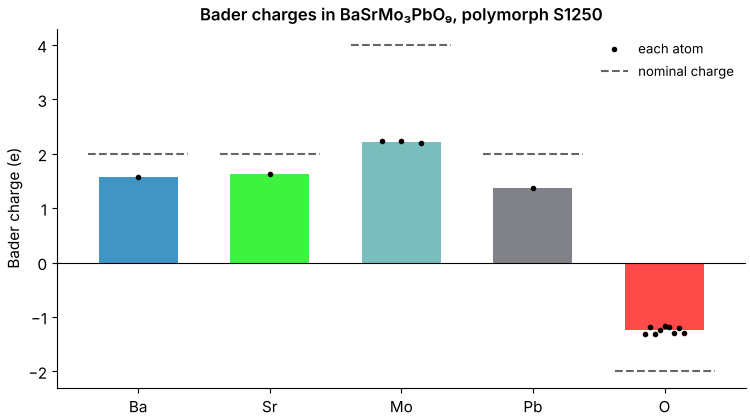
The Bader charge of each atom (dots) and each element's mean (bars), with the assumed nominal charges (dashed).

Neighbours are pairs with no third atom in the sphere that they span, and within 1.2 times either atom's nearest distance, with each distance scaled by the two covalent radii. A contact with under a fifth of the density of the densest one between the same elements is left out, as is one whose line dips twice. Along each pair's straight line the density of all electrons was interpolated, and its least value found. That lies close to the bond critical point of an unbent bond. It is low where closed shells touch, and higher where electrons are shared. Its place divides the distance into two radii.

| Pair | Distance (Å) | In the cell | Least density (e/Å³) | First radius (Å) | Second radius (Å) |
| --- | --- | --- | --- | --- | --- |
| Mo3–O4 | 1.931 | 1 | 0.928 | 1.00 | 0.93 |
| Mo1–O3 | 1.937 | 1 | 0.897 | 1.01 | 0.93 |
| Mo2–O6 | 1.937 | 1 | 0.915 | 1.01 | 0.93 |
| Mo1–O3 | 1.951 | 1 | 0.865 | 1.01 | 0.94 |
| Mo2–O6 | 1.959 | 1 | 0.863 | 1.02 | 0.94 |
| Mo3–O4 | 1.969 | 1 | 0.841 | 1.02 | 0.95 |
| Mo2–O2 | 2.005 | 2 | 0.811 | 1.04 | 0.96 |
| Mo3–O2 | 2.010 | 2 | 0.805 | 1.05 | 0.96 |
| Mo1–O1 | 2.031 | 2 | 0.721 | 1.06 | 0.97 |
| Mo1–O5 | 2.100 | 2 | 0.611 | 1.07 | 1.03 |
| Mo2–O1 | 2.100 | 2 | 0.611 | 1.09 | 1.01 |
| Mo3–O5 | 2.167 | 2 | 0.521 | 1.11 | 1.06 |
| Mo2–Mo3 | 2.497 | 1 | 0.649 | 1.25 | 1.25 |
| Pb–O5 | 2.376 | 2 | 0.402 | 1.26 | 1.12 |
| Mo1–Pb | 3.123 | 1 | 0.163 | 1.56 | 1.56 |
| Ba–O5 | 2.808 | 2 | 0.180 | 1.52 | 1.29 |
| Ba–O1 | 2.857 | 2 | 0.162 | 1.54 | 1.31 |
| Ba–O5 | 2.867 | 2 | 0.154 | 1.55 | 1.32 |
| Ba–O4 | 2.886 | 1 | 0.147 | 1.56 | 1.33 |
| Ba–O1 | 2.897 | 2 | 0.149 | 1.56 | 1.33 |
| Ba–O6 | 2.902 | 1 | 0.143 | 1.57 | 1.33 |
| Ba–O3 | 2.908 | 2 | 0.141 | 1.57 | 1.34 |
| Sr–O1 | 2.667 | 2 | 0.177 | 1.36 | 1.31 |
| Sr–O3 | 2.690 | 1 | 0.161 | 1.40 | 1.29 |
| Sr–O2 | 2.705 | 2 | 0.152 | 1.41 | 1.30 |
| Sr–O1 | 2.767 | 2 | 0.142 | 1.41 | 1.36 |
| Sr–O2 | 2.880 | 2 | 0.107 | 1.47 | 1.41 |
| Sr–O6 | 2.911 | 2 | 0.098 | 1.48 | 1.43 |
| Sr–Mo1 | 3.275 | 1 | 0.103 | 1.54 | 1.74 |
| Sr–Pb | 3.219 | 1 | 0.101 | 1.51 | 1.71 |
| Ba–Mo1 | 3.482 | 2 | 0.092 | 1.74 | 1.74 |
| Ba–Ba | 3.888 | 1 | 0.039 | 1.94 | 1.94 |

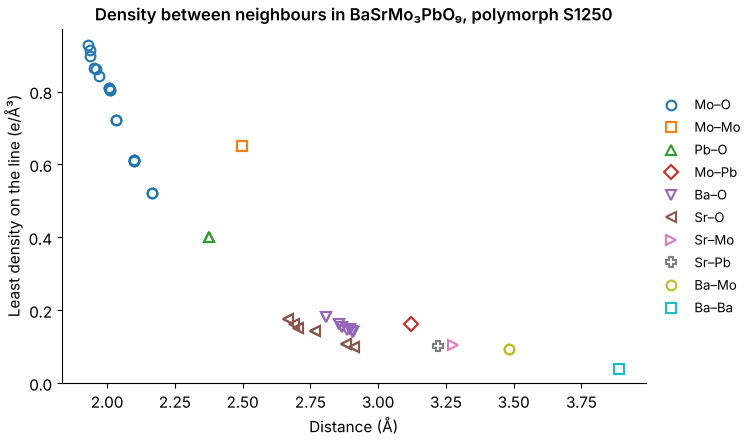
The least electron density on the straight line between each pair of neighbours, against their distance.

This is the density in e/Å³ along the densest contact of each pair of elements, against the share of the way from the first atom to the second.

| Share | Mo–O, 1.93 Å | Mo–Mo, 2.50 Å | Pb–O, 2.38 Å | Mo–Pb, 3.12 Å | Ba–O, 2.81 Å | Sr–O, 2.67 Å | Sr–Mo, 3.27 Å | Sr–Pb, 3.22 Å | Ba–Mo, 3.48 Å | Ba–Ba, 3.89 Å |
| --- | --- | --- | --- | --- | --- | --- | --- | --- | --- | --- |
| 0.15 | 44.8 | 14.1 | 37.4 | 8.11 | 22.4 | 12.3 | 5.28 | 5.59 | 8.47 | 5.05 |
| 0.20 | 12.4 | 7.13 | 16.2 | 4.33 | 5.99 | 4.19 | 2.6 | 2.74 | 2.55 | 1.85 |
| 0.25 | 7.1 | 4.33 | 7.74 | 1.94 | 2.49 | 2.5 | 1.33 | 1.45 | 1.33 | 0.924 |
| 0.30 | 4.73 | 2.41 | 3.57 | 0.848 | 1.47 | 1.45 | 0.612 | 0.686 | 0.7 | 0.422 |
| 0.35 | 2.94 | 1.38 | 1.71 | 0.412 | 0.886 | 0.782 | 0.277 | 0.314 | 0.347 | 0.184 |
| 0.40 | 1.79 | 0.901 | 0.901 | 0.246 | 0.515 | 0.415 | 0.146 | 0.158 | 0.177 | 0.0843 |
| 0.45 | 1.19 | 0.701 | 0.551 | 0.18 | 0.304 | 0.24 | 0.106 | 0.105 | 0.108 | 0.0479 |
| 0.50 | 0.951 | 0.649 | 0.418 | 0.163 | 0.203 | 0.179 | 0.108 | 0.108 | 0.0924 | 0.039 |
| 0.55 | 0.96 | 0.704 | 0.412 | 0.181 | 0.181 | 0.193 | 0.136 | 0.153 | 0.106 | 0.0482 |
| 0.60 | 1.18 | 0.907 | 0.511 | 0.254 | 0.23 | 0.273 | 0.196 | 0.25 | 0.149 | 0.0848 |
| 0.65 | 1.63 | 1.39 | 0.742 | 0.445 | 0.362 | 0.441 | 0.327 | 0.451 | 0.246 | 0.185 |
| 0.70 | 2.35 | 2.42 | 1.19 | 0.936 | 0.636 | 0.771 | 0.664 | 0.895 | 0.491 | 0.424 |
| 0.75 | 3.44 | 4.34 | 1.99 | 2.31 | 1.21 | 1.42 | 1.56 | 2.07 | 1.18 | 0.926 |
| 0.80 | 4.95 | 7.14 | 3.33 | 6.32 | 2.31 | 2.6 | 3.72 | 5.55 | 3.01 | 1.85 |
| 0.85 | 6.82 | 14.1 | 5.3 | 16.9 | 4.28 | 4.6 | 7.45 | 15.4 | 6.62 | 5.05 |

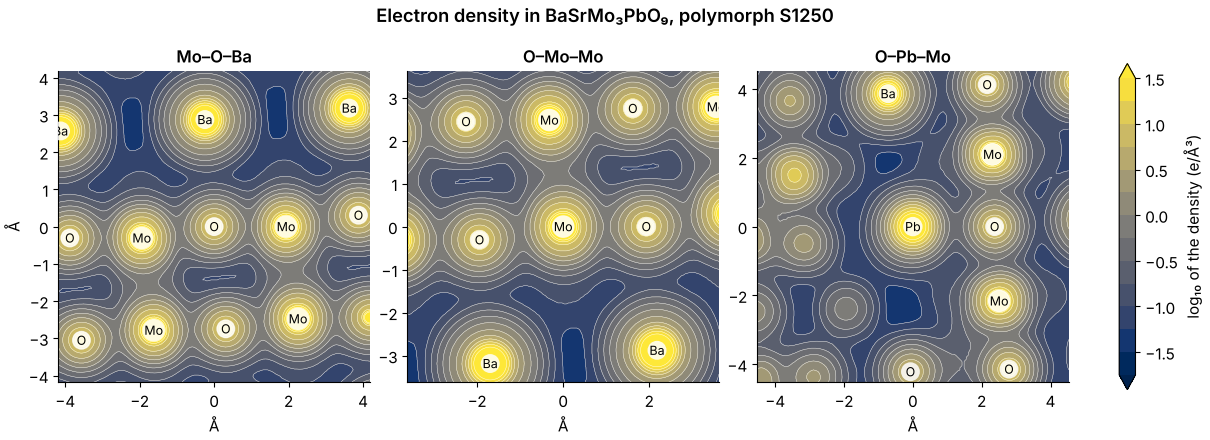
The density of all electrons in planes through Mo–O–Ba, O–Mo–Mo and O–Pb–Mo, with contours a quarter of a decade apart. Atoms within 0.35 Å of a plane are labelled.

The electron localisation function, ELF, is near 1 where electrons pair, 0.5 in a uniform gas, and near 0 between closed shells. It was found from the smooth valence orbitals, as the mean of the two spins', on a grid of 24×36×54 points, so it is only qualitative near a nucleus, and means nothing inside the cores. These are its values along the same lines.

| Share | Mo–O | Mo–Mo | Pb–O | Mo–Pb | Ba–O | Sr–O | Sr–Mo | Sr–Pb | Ba–Mo | Ba–Ba |
| --- | --- | --- | --- | --- | --- | --- | --- | --- | --- | --- |
| 0.25 | 0.79 | 0.80 | 0.15 | 0.70 | 0.89 | 0.89 | 0.86 | 0.88 | 0.90 | 0.88 |
| 0.30 | 0.77 | 0.71 | 0.19 | 0.43 | 0.90 | 0.87 | 0.71 | 0.79 | 0.83 | 0.76 |
| 0.35 | 0.66 | 0.56 | 0.30 | 0.24 | 0.86 | 0.77 | 0.31 | 0.49 | 0.60 | 0.42 |
| 0.40 | 0.45 | 0.45 | 0.34 | 0.14 | 0.71 | 0.46 | 0.07 | 0.13 | 0.21 | 0.09 |
| 0.45 | 0.26 | 0.43 | 0.26 | 0.10 | 0.37 | 0.14 | 0.04 | 0.04 | 0.06 | 0.02 |
| 0.50 | 0.20 | 0.45 | 0.18 | 0.09 | 0.12 | 0.06 | 0.06 | 0.09 | 0.04 | 0.01 |
| 0.55 | 0.33 | 0.44 | 0.23 | 0.10 | 0.09 | 0.12 | 0.09 | 0.28 | 0.07 | 0.02 |
| 0.60 | 0.55 | 0.45 | 0.43 | 0.15 | 0.23 | 0.37 | 0.13 | 0.43 | 0.11 | 0.10 |
| 0.65 | 0.74 | 0.56 | 0.66 | 0.28 | 0.54 | 0.66 | 0.20 | 0.50 | 0.18 | 0.42 |
| 0.70 | 0.83 | 0.71 | 0.79 | 0.35 | 0.76 | 0.79 | 0.36 | 0.49 | 0.30 | 0.77 |
| 0.75 | 0.82 | 0.81 | 0.83 | 0.25 | 0.84 | 0.84 | 0.64 | 0.34 | 0.56 | 0.88 |

| Pair | Mean ELF where the density is least |
| --- | --- |
| Mo–O | 0.20 |
| Mo–Mo | 0.45 |
| Pb–O | 0.19 |
| Mo–Pb | 0.09 |
| Ba–O | 0.07 |
| Sr–O | 0.05 |
| Sr–Mo | 0.04 |
| Sr–Pb | 0.05 |
| Ba–Mo | 0.04 |
| Ba–Ba | 0.01 |

Its maxima above 0.6 that lie over 0.45 Å from every nucleus mark bonding pairs, lone pairs, or the closed outer shell of an anion or a cation. One this close to a heavy atom can lie inside its core. In a void with almost no density the function is unreliable. Those over 0.5 Å beyond the nearest atom's covalent radius aren't listed. This is the highest beside each site.

| Nearest site | ELF | Fractional position | Distance (Å) | Next nearest | Its distance (Å) |
| --- | --- | --- | --- | --- | --- |
| Ba | 0.90 | 0.458 0.556 0.056 | 0.79 | O4 | 2.20 |
| Sr | 0.89 | 0.625 0.000 0.481 | 0.67 | O2 | 2.22 |
| O2 | 0.87 | 0.792 0.833 0.630 | 0.66 | Sr | 2.15 |
| O5 | 0.85 | 0.042 0.694 0.000 | 0.59 | Mo3 | 2.21 |
| O1 | 0.85 | 0.917 0.667 0.278 | 0.61 | Mo2 | 2.07 |
| Mo1 | 0.85 | 0.000 0.000 0.204 | 0.55 | O3 | 1.74 |
| Mo3 | 0.85 | 0.917 0.500 0.852 | 0.58 | O5 | 1.78 |
| Mo2 | 0.84 | 0.958 0.500 0.426 | 0.57 | O1 | 1.75 |
| O4 | 0.84 | 0.417 0.500 0.870 | 0.59 | Mo3 | 2.06 |
| O6 | 0.84 | 0.417 0.500 0.407 | 0.61 | Mo2 | 2.01 |
| O3 | 0.84 | 0.500 0.917 0.130 | 0.59 | Mo1 | 1.73 |

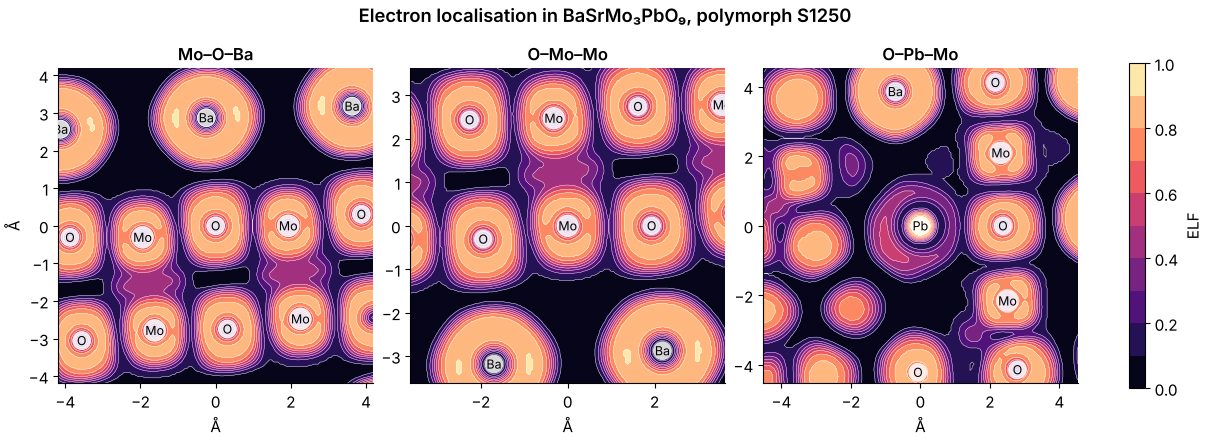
The electron localisation function of the valence electrons in planes through Mo–O–Ba, O–Mo–Mo and O–Pb–Mo. Atoms within 0.35 Å of a plane are labelled, and values inside their cores mean nothing. Any specks or ragged edges where the density is low are numerical noise.

VASP averages an electron's electrostatic energy in the smooth density over a small sphere round each nucleus. Between atoms of one element, a lower energy tends to bind the core electrons more tightly. It isn't a core level, which also feels exchange and correlation, and the true shape of the atom's own shells inside its sphere. So calculated core levels can split by more or less. These are VASP's values in eV, with the atoms in order of atomic number.

```
 average (electrostatic) potential at core
       1-116.5807       2-117.0447       3-116.5807       4-117.6868       5-117.2613
       6-117.0447       7-116.6244       8-117.3174       9-116.6245      10 -57.9572
      11-106.5811      12-106.9788      13-106.8824      14 -84.2886      15 -54.1171
```

| Site | Energy at the core (eV) | Below the element's mean (eV) | Madelung potential of the Bader charges (V) | Of the nominal charges (V) |
| --- | --- | --- | --- | --- |
| Ba | -84.289 | 0.00 | -14.57 | -19.28 |
| Sr | -57.957 | 0.00 | -14.80 | -20.37 |
| Mo1 | -106.581 | -0.23 | -25.75 | -43.68 |
| Mo2 | -106.979 | +0.16 | -24.33 | -42.33 |
| Mo3 | -106.882 | +0.07 | -23.96 | -41.60 |
| Pb | -54.117 | 0.00 | -13.65 | -20.35 |
| O1 | -116.581 | -0.39 | +14.30 | +22.25 |
| O2 | -117.045 | +0.07 | +13.97 | +23.40 |
| O3 | -117.687 | +0.71 | +14.53 | +24.66 |
| O4 | -117.261 | +0.29 | +13.36 | +24.25 |
| O5 | -116.624 | -0.35 | +13.37 | +22.00 |
| O6 | -117.317 | +0.34 | +14.07 | +24.00 |

The Madelung potentials are Ewald sums over point charges at the other nuclei. A higher one binds electrons more tightly, but it leaves out the atom's own charge and the shapes of its neighbours, so it need not follow small shifts. Their energy, E = ½ Σ qV, is -12.85 eV per atom with the Bader charges and -34.89 with the nominal ones.

## Thermal expansion and heat capacity of polymorph S1250

The phonons here are calculated in the learned interatomic potential that was used for the structure search.

A harmonic crystal doesn't expand. A real one does because its frequencies change with strain, so that straining it can lower the phonons' free energy at the cost of some elastic energy. Two routes are taken. The first expands to first order about the static structure, which gives every direction. The second finds the least of the free energy over several volumes, which also gives the bulk modulus against temperature, but it keeps the static shape of the cell at each volume. Neither includes the change of frequency that the phonons' own amplitudes bring.

### Polymorph S1250

The structure (Pm, 15 atoms) was taken from DFT and relaxed again in the learned potential, since phonons need a structure at rest in the forces that are used. Its volume went from 12.886 to 12.717 Å³ per atom, a change of −1.3%, and the furthest that an atom moved within the cell was 0.024 Å. The conventional cell is then a = 3.888, b = 5.773 and c = 8.500 Å, with α = 90.0°, β = 91.1° and γ = 90.0°.

The force constants come from moving each of the 15 atoms of the primitive cell by ±0.02 Å along three axes, in a supercell of 3255 atoms whose shortest repeat is 37.4 Å. On a mesh of 16×10×8 wave vectors, which avoids Γ, the frequencies reach 20.71 THz and average 9.47 THz. The lowest is 0.45 THz, so none is imaginary.

The mesh's modes are spread as follows, per atom of the crystal. Each mode is divided among the elements by their shares of its kinetic energy.

| Frequency (THz) | All | O | Sr | Mo | Ba | Pb |
| --- | --- | --- | --- | --- | --- | --- |
| 0.00 to 0.69 | 0.0011 | 0.0002 | 0.0001 | 0.0004 | 0.0002 | 0.0003 |
| 0.69 to 1.38 | 0.0173 | 0.0017 | 0.0011 | 0.0033 | 0.0020 | 0.0091 |
| 1.38 to 2.07 | 0.1427 | 0.0051 | 0.0103 | 0.0095 | 0.0069 | 0.1109 |
| 2.07 to 2.76 | 0.1392 | 0.0080 | 0.0477 | 0.0138 | 0.0237 | 0.0460 |
| 2.76 to 3.45 | 0.2045 | 0.0105 | 0.0584 | 0.0207 | 0.1059 | 0.0090 |
| 3.45 to 4.14 | 0.1250 | 0.0273 | 0.0263 | 0.0312 | 0.0358 | 0.0044 |
| 4.14 to 4.83 | 0.1525 | 0.0376 | 0.0394 | 0.0520 | 0.0128 | 0.0106 |
| 4.83 to 5.52 | 0.0885 | 0.0342 | 0.0042 | 0.0437 | 0.0045 | 0.0020 |
| 5.52 to 6.21 | 0.1151 | 0.0506 | 0.0042 | 0.0550 | 0.0036 | 0.0017 |
| 6.21 to 6.91 | 0.1095 | 0.0484 | 0.0043 | 0.0530 | 0.0017 | 0.0021 |
| 6.91 to 7.60 | 0.1221 | 0.0703 | 0.0012 | 0.0485 | 0.0011 | 0.0011 |
| 7.60 to 8.29 | 0.1140 | 0.0682 | 0.0006 | 0.0438 | 0.0006 | 0.0007 |
| 8.29 to 8.98 | 0.1094 | 0.0729 | 0.0004 | 0.0355 | 0.0003 | 0.0002 |
| 8.98 to 9.67 | 0.1392 | 0.1040 | 0.0004 | 0.0341 | 0.0003 | 0.0004 |
| 9.67 to 10.36 | 0.1728 | 0.1344 | 0.0004 | 0.0376 | 0.0002 | 0.0003 |
| 10.36 to 11.05 | 0.1522 | 0.1218 | 0.0002 | 0.0298 | 0.0001 | 0.0003 |
| 11.05 to 11.74 | 0.0969 | 0.0794 | 0.0001 | 0.0172 | 0.0000 | 0.0001 |
| 11.74 to 12.43 | 0.1317 | 0.1145 | 0.0002 | 0.0166 | 0.0001 | 0.0003 |
| 12.43 to 13.12 | 0.1392 | 0.1243 | 0.0002 | 0.0145 | 0.0001 | 0.0002 |
| 13.12 to 13.81 | 0.0917 | 0.0821 | 0.0001 | 0.0093 | 0.0001 | 0.0001 |
| 13.81 to 14.50 | 0.0578 | 0.0550 | 0.0000 | 0.0027 | 0.0000 | 0.0001 |
| 14.50 to 15.19 | 0.0678 | 0.0656 | 0.0000 | 0.0021 | 0.0000 | 0.0001 |
| 15.19 to 15.88 | 0.0467 | 0.0451 | 0.0000 | 0.0015 | 0.0000 | 0.0000 |
| 15.88 to 16.57 | 0.0594 | 0.0558 | 0.0000 | 0.0035 | 0.0000 | 0.0000 |
| 16.57 to 17.26 | 0.0781 | 0.0743 | 0.0001 | 0.0037 | 0.0000 | 0.0000 |
| 17.26 to 17.95 | 0.0660 | 0.0607 | 0.0000 | 0.0053 | 0.0000 | 0.0000 |
| 17.95 to 18.64 | 0.0765 | 0.0733 | 0.0000 | 0.0031 | 0.0000 | 0.0000 |
| 18.64 to 19.34 | 0.0194 | 0.0188 | 0.0000 | 0.0006 | 0.0000 | 0.0000 |
| 19.34 to 20.03 | 0.0649 | 0.0625 | 0.0000 | 0.0023 | 0.0000 | 0.0000 |
| 20.03 to 20.72 | 0.0991 | 0.0933 | 0.0000 | 0.0057 | 0.0000 | 0.0000 |

#### Heat capacity and entropy

With x = hν/kT, a mode adds k·x²eˣ/(eˣ − 1)² to the heat capacity, k[x/(eˣ − 1) − ln(1 − e⁻ˣ)] to the entropy, and hν/2 + kT ln(1 − e⁻ˣ) to the free energy. These are averaged over the mesh, and given per atom. The mean square frequency is 117.84 THz², which corresponds to a Debye temperature of (h/k)·√(5⟨ν²⟩/3) = 673 K.

| T (K) | Free energy (meV) | Energy (meV) | Entropy (k) | Cv (k) | Cv (J/(g K)) |
| --- | --- | --- | --- | --- | --- |
| 0 | 58.73 | 58.73 | 0.0000 | 0.0000 | 0.0000 |
| 30 | 58.69 | 58.87 | 0.0725 | 0.1901 | 0.0274 |
| 40 | 58.59 | 59.09 | 0.1453 | 0.3230 | 0.0466 |
| 50 | 58.43 | 59.43 | 0.2317 | 0.4562 | 0.0658 |
| 75 | 57.67 | 60.76 | 0.4778 | 0.7764 | 0.1121 |
| 100 | 56.36 | 62.76 | 0.7430 | 1.0781 | 0.1556 |
| 125 | 54.47 | 65.39 | 1.0137 | 1.3529 | 0.1953 |
| 150 | 51.99 | 68.57 | 1.2822 | 1.5937 | 0.2301 |
| 200 | 45.35 | 76.29 | 1.7955 | 1.9713 | 0.2846 |
| 250 | 36.58 | 85.39 | 2.2654 | 2.2339 | 0.3225 |
| 300 | 25.89 | 95.43 | 2.6898 | 2.4157 | 0.3487 |
| 350 | 13.47 | 106.13 | 3.0723 | 2.5436 | 0.3672 |
| 400 | −0.53 | 117.30 | 3.4183 | 2.6356 | 0.3804 |
| 450 | −15.95 | 128.81 | 3.7328 | 2.7033 | 0.3902 |
| 500 | −32.66 | 140.57 | 4.0204 | 2.7544 | 0.3976 |
| 600 | −69.55 | 164.63 | 4.5293 | 2.8243 | 0.4077 |
| 700 | −110.52 | 189.17 | 4.9683 | 2.8686 | 0.4141 |
| 800 | −155.03 | 214.03 | 5.3533 | 2.8982 | 0.4183 |
| 900 | −202.66 | 239.10 | 5.6960 | 2.9189 | 0.4213 |
| 1000 | −253.10 | 264.32 | 6.0043 | 2.9339 | 0.4235 |

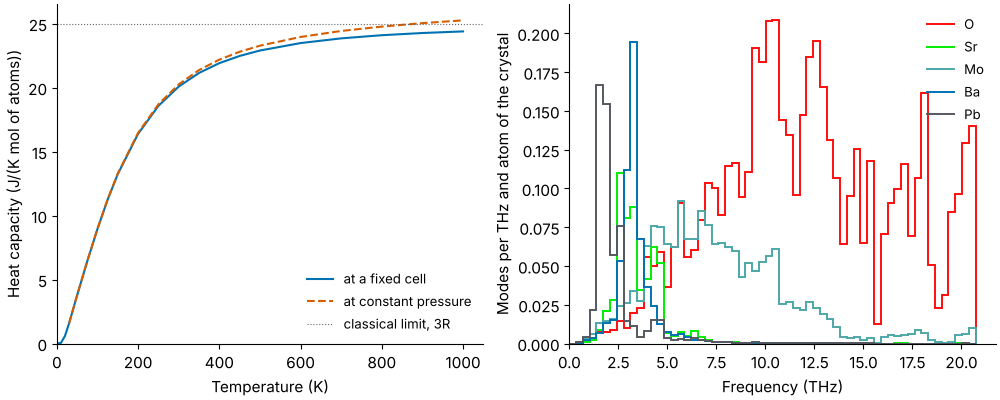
The lattice's heat capacity in S1250 (left), and the density of the phonons from which it comes, divided among the elements by their shares of each mode's kinetic energy (right).

#### Stiffness

The cell was strained by ±0.6% in each of the six Voigt directions, with shears as engineering strains, and its atoms were relaxed each time. x, y and z are the Cartesian axes in which the conventional cell's unit vectors are a = (1.000, 0.000, 0.000), b = (0.000, 1.000, 0.000), c = (−0.020, 0.000, 1.000). Stresses are in GPa, and positive in tension.

| Strain | xx | yy | zz | yz | xz | xy | Energy (meV/atom) | Largest shift (Å) |
| --- | --- | --- | --- | --- | --- | --- | --- | --- |
| +xx | 2.447 | 0.563 | 0.640 | 0.000 | 0.038 | 0.000 | 0.591 | 0.007 |
| −xx | −2.652 | −0.566 | −0.638 | 0.000 | −0.041 | 0.000 | 0.623 | 0.008 |
| +yy | 0.548 | 1.444 | 0.442 | 0.000 | 0.038 | 0.000 | 0.346 | 0.014 |
| −yy | −0.580 | −1.506 | −0.462 | 0.000 | −0.040 | 0.000 | 0.356 | 0.015 |
| +zz | 0.619 | 0.442 | 1.778 | 0.000 | −0.057 | 0.000 | 0.426 | 0.006 |
| −zz | −0.659 | −0.461 | −1.841 | 0.000 | 0.058 | 0.000 | 0.436 | 0.006 |
| +yz | −0.009 | 0.004 | −0.003 | 0.220 | −0.003 | 0.074 | 0.052 | 0.017 |
| −yz | −0.009 | 0.004 | −0.003 | −0.220 | −0.003 | −0.074 | 0.052 | 0.017 |
| +xz | 0.038 | 0.038 | −0.059 | 0.000 | 0.452 | 0.000 | 0.108 | 0.008 |
| −xz | −0.042 | −0.040 | 0.056 | 0.000 | −0.457 | 0.000 | 0.109 | 0.008 |
| +xy | −0.005 | −0.004 | −0.001 | 0.074 | 0.001 | 0.387 | 0.092 | 0.011 |
| −xy | −0.005 | −0.004 | −0.001 | −0.074 | 0.001 | −0.387 | 0.092 | 0.011 |

Each column of the stiffness is the difference between two such stresses over 0.012. So C₁₁ = (2.447 − (−2.652))/0.012 = 424.9 GPa. Making the matrix symmetric and giving it the relaxed structure's symmetry changes no entry by more than 0.1 GPa.

| C (GPa) | xx | yy | zz | yz | xz | xy |
| --- | --- | --- | --- | --- | --- | --- |
| xx | 424.9 | 94.0 | 106.5 | 0.0 | 6.6 | 0.0 |
| yy | 94.0 | 245.9 | 75.3 | 0.0 | 6.5 | 0.0 |
| zz | 106.5 | 75.3 | 301.6 | 0.0 | −9.6 | 0.0 |
| yz | 0.0 | 0.0 | 0.0 | 36.7 | 0.0 | 12.4 |
| xz | 6.6 | 6.5 | −9.6 | 0.0 | 75.7 | 0.0 |
| xy | 0.0 | 0.0 | 0.0 | 12.4 | 0.0 | 64.5 |

Its least eigenvalue is 32.0 GPa, so it resists every strain. Its inverse is the compliance S, and one over the sum of S's upper left nine entries is the static bulk modulus under even pressure, 159.1 GPa.

#### Grüneisen parameters

The force constants were calculated again in each of the twelve strained cells. A mode with eigenvector e and angular frequency ω then has γᵢ = −⟨e|∂D/∂εᵢ|e⟩/(2ω²) = −∂ln ω/∂εᵢ, where D is the dynamical matrix, and its volume parameter is the mean of γ along x, y and z. The optical modes at Γ are these. Each tensor is given the relaxed structure's symmetry, since a supercell can have less. Modes within 0.005 THz share their mean. No separate long-range electric term is added to the phonons, so the splitting of longitudinal from transverse optical modes is missing at Γ and rough near it.

| Mode | THz | Mostly | γ xx | γ yy | γ zz | γ volume |
| --- | --- | --- | --- | --- | --- | --- |
| 4 | 1.62 | Pb 54% | 4.41 | 1.88 | −0.67 | 1.87 |
| 5 | 1.75 | Pb 69% | 1.83 | −0.78 | −0.01 | 0.35 |
| 6 | 2.66 | Pb 38% | 1.77 | 1.36 | 2.66 | 1.93 |
| 7 | 2.76 | Sr 55% | 2.66 | 2.32 | 2.45 | 2.48 |
| 8 | 2.87 | Sr 39% | 1.92 | 3.36 | 1.29 | 2.19 |
| 9 | 3.61 | Mo 39% | 2.12 | 2.12 | 2.34 | 2.19 |
| 10 | 3.80 | Mo 30% | 2.88 | 4.22 | 0.18 | 2.42 |
| 11 | 3.95 | Ba 60% | 1.47 | −0.10 | 4.54 | 1.97 |
| 12 | 4.55 | O 34% | 2.26 | 0.95 | 1.39 | 1.53 |
| 13 | 4.55 | O 31% | 2.26 | 0.95 | 1.39 | 1.53 |
| 14 | 4.79 | Mo 63% | 1.17 | 1.25 | 1.46 | 1.29 |
| 15 | 4.94 | Mo 62% | 0.81 | 0.69 | 1.01 | 0.84 |
| 16 | 6.07 | Mo 46% | 1.65 | 2.84 | 1.97 | 2.15 |
| 17 | 6.83 | Mo 66% | 0.95 | 1.27 | 2.61 | 1.61 |
| 18 | 7.46 | O 73% | 0.77 | 0.45 | 1.80 | 1.01 |
| 19 | 8.18 | O 91% | 0.29 | 0.16 | 2.13 | 0.86 |
| 20 | 8.34 | Mo 80% | 0.98 | −0.38 | 2.95 | 1.18 |
| 21 | 8.38 | O 98% | 1.66 | −0.48 | 0.68 | 0.62 |
| 22 | 9.30 | O 87% | 0.88 | 0.78 | 0.50 | 0.72 |
| 23 | 9.53 | O 100% | 0.94 | 0.65 | 1.06 | 0.88 |
| 24 | 9.59 | O 88% | 1.12 | 0.82 | 0.48 | 0.81 |
| 25 | 9.87 | O 99% | 0.38 | −0.14 | 0.92 | 0.39 |
| 26 | 10.26 | O 97% | 0.47 | 1.83 | 0.25 | 0.85 |
| 27 | 10.65 | O 76% | 1.38 | 0.95 | 1.07 | 1.14 |
| 28 | 11.10 | O 77% | 0.34 | 0.68 | 1.40 | 0.81 |
| 29 | 11.44 | O 97% | −0.13 | 0.70 | 0.65 | 0.41 |
| 30 | 11.68 | O 68% | 0.99 | 1.00 | 0.66 | 0.88 |
| 31 | 12.05 | O 82% | 1.12 | 0.75 | 0.35 | 0.74 |
| 32 | 12.54 | O 86% | 1.11 | 0.09 | 0.76 | 0.65 |
| 33 | 12.67 | O 84% | 1.10 | −0.09 | 0.86 | 0.63 |
| 34 | 12.70 | O 80% | 0.91 | 0.56 | 0.22 | 0.57 |
| 35 | 13.46 | O 93% | 1.07 | 0.16 | 1.41 | 0.88 |
| 36 | 13.89 | O 93% | 1.13 | 0.52 | 1.36 | 1.00 |
| 37 | 14.89 | O 97% | 1.49 | 2.75 | 4.08 | 2.77 |
| 38 | 15.59 | O 96% | 1.94 | 2.49 | 2.79 | 2.41 |
| 39 | 16.62 | O 93% | 0.98 | 2.09 | 2.74 | 1.94 |
| 40 | 16.87 | O 93% | 7.62 | 1.43 | 1.29 | 3.45 |
| 41 | 17.41 | O 97% | 2.48 | 1.46 | 1.19 | 1.71 |
| 42 | 17.49 | O 84% | 0.31 | 1.07 | 1.37 | 0.92 |
| 43 | 18.12 | O 94% | 7.16 | 1.07 | 0.99 | 3.07 |
| 44 | 20.37 | O 94% | 2.97 | 1.31 | 0.77 | 1.68 |
| 45 | 20.41 | O 94% | 2.80 | 1.30 | 0.71 | 1.61 |

Over the whole mesh, with the branches numbered by frequency at each wave vector:

| Branch | Range (THz) | Mean γ | Its standard deviation | Heat capacity at 300 K (k) | Mostly |
| --- | --- | --- | --- | --- | --- |
| 1 | 0.45 to 1.68 | 1.44 | 0.44 | 0.995 | Pb 82% |
| 2 | 0.49 to 2.09 | 1.37 | 0.43 | 0.993 | Pb 78% |
| 3 | 0.77 to 2.60 | 1.34 | 0.32 | 0.989 | Pb 58% |
| 4 | 1.64 to 2.77 | 2.18 | 0.66 | 0.987 | Sr 48% |
| 5 | 1.78 to 3.18 | 1.84 | 0.38 | 0.983 | Ba 48% |
| 6 | 2.57 to 3.35 | 1.91 | 0.53 | 0.981 | Ba 47% |
| 7 | 2.72 to 3.60 | 1.95 | 0.41 | 0.978 | Ba 43% |
| 8 | 2.84 to 3.76 | 1.83 | 0.33 | 0.976 | Ba 60% |
| 9 | 3.39 to 4.23 | 1.56 | 0.48 | 0.969 | O 28% |
| 10 | 3.72 to 4.58 | 1.66 | 0.35 | 0.963 | Mo 36% |
| 11 | 3.90 to 4.84 | 1.72 | 0.45 | 0.959 | Sr 30% |
| 12 | 4.16 to 5.71 | 1.47 | 0.47 | 0.950 | Mo 39% |
| 13 | 4.33 to 5.87 | 1.23 | 0.51 | 0.942 | Mo 44% |
| 14 | 4.39 to 6.26 | 1.17 | 0.48 | 0.936 | Mo 49% |
| 15 | 4.96 to 6.91 | 1.17 | 0.43 | 0.925 | Mo 51% |
| 16 | 5.56 to 7.11 | 1.31 | 0.34 | 0.915 | Mo 51% |
| 17 | 6.17 to 7.30 | 1.21 | 0.26 | 0.906 | Mo 50% |
| 18 | 6.72 to 7.87 | 1.02 | 0.21 | 0.894 | O 64% |
| 19 | 7.33 to 8.49 | 0.89 | 0.28 | 0.879 | O 66% |
| 20 | 7.57 to 8.71 | 0.95 | 0.21 | 0.872 | O 58% |
| 21 | 7.85 to 8.99 | 0.93 | 0.19 | 0.862 | O 65% |
| 22 | 8.23 to 9.28 | 0.86 | 0.13 | 0.847 | O 66% |
| 23 | 8.93 to 9.52 | 0.75 | 0.19 | 0.834 | O 72% |
| 24 | 9.30 to 9.94 | 0.54 | 0.22 | 0.824 | O 82% |
| 25 | 9.55 to 10.18 | 0.64 | 0.19 | 0.815 | O 75% |
| 26 | 9.90 to 10.40 | 0.79 | 0.13 | 0.805 | O 78% |
| 27 | 10.06 to 10.92 | 0.78 | 0.15 | 0.797 | O 76% |
| 28 | 10.28 to 11.19 | 0.67 | 0.12 | 0.788 | O 80% |
| 29 | 10.49 to 11.50 | 0.63 | 0.16 | 0.779 | O 82% |
| 30 | 11.00 to 11.73 | 0.67 | 0.14 | 0.764 | O 82% |
| 31 | 11.65 to 12.33 | 0.61 | 0.09 | 0.742 | O 86% |
| 32 | 11.91 to 12.52 | 0.65 | 0.07 | 0.734 | O 87% |
| 33 | 12.26 to 12.81 | 0.83 | 0.14 | 0.720 | O 89% |
| 34 | 12.60 to 13.09 | 0.78 | 0.15 | 0.710 | O 89% |
| 35 | 12.98 to 13.94 | 0.82 | 0.16 | 0.695 | O 88% |
| 36 | 13.37 to 14.40 | 1.04 | 0.16 | 0.674 | O 94% |
| 37 | 14.19 to 14.88 | 2.22 | 0.45 | 0.648 | O 97% |
| 38 | 14.77 to 15.57 | 2.46 | 0.23 | 0.622 | O 97% |
| 39 | 15.79 to 16.64 | 2.04 | 0.13 | 0.586 | O 94% |
| 40 | 16.61 to 17.22 | 2.34 | 0.51 | 0.561 | O 95% |
| 41 | 17.19 to 18.05 | 2.04 | 0.85 | 0.535 | O 93% |
| 42 | 17.50 to 18.35 | 1.91 | 0.85 | 0.521 | O 95% |
| 43 | 18.13 to 19.71 | 2.67 | 0.34 | 0.486 | O 97% |
| 44 | 19.68 to 20.43 | 1.28 | 0.64 | 0.451 | O 93% |
| 45 | 19.85 to 20.71 | 2.14 | 0.63 | 0.443 | O 95% |

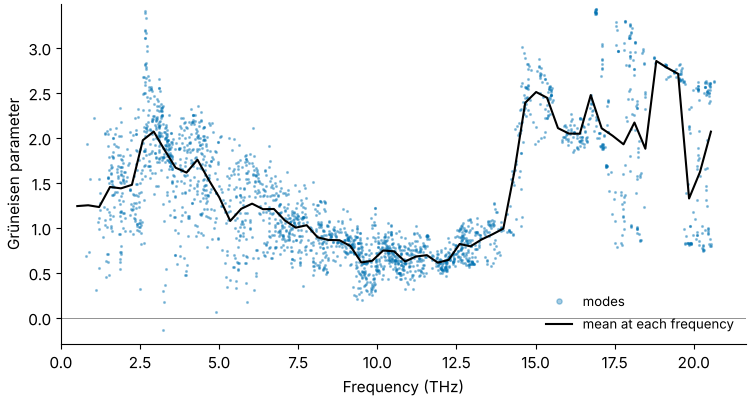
The volume Grüneisen parameters of 2,500 modes of S1250 picked at random from the mesh, of which 1 lie outside the plot. A positive one softens as the crystal swells. Modes with a negative one hold 0.0% of the heat capacity at 300 K.

#### Expansion to first order

Warming at a fixed cell builds up a thermal pressure, positive in compression, whose slope with temperature is Σ c·γᵢ/V over the modes, where c is a mode's heat capacity. Letting the cell yield turns that into α = S·Σ c·γ/V. At 300 K, Cv = 2.4157 k per atom and V = 12.717 Å³ per atom, so Cv/V = 2.6226 MPa/K.

| Direction | γ, weighted by heat capacity | Thermal pressure's slope (MPa/K) | α (10⁻⁶/K) |
| --- | --- | --- | --- |
| xx | 1.796 | 4.710 | 8.28 |
| yy | 1.014 | 2.659 | 5.72 |
| zz | 1.136 | 2.979 | 5.73 |
| yz | 0.000 | 0.000 | 0.00 |
| xz | 0.202 | 0.530 | 6.51 |
| xy | 0.000 | 0.000 | 0.00 |

The first three add up to a volume coefficient of 19.7×10⁻⁶/K, and the shears are engineering strains. The tensor's principal values are 3.5, 5.7, 10.5×10⁻⁶/K. Zero-point motion alone swells the static cell by 0.57% in volume. The heat capacity at constant pressure adds T·V·α·C·α, which is 0.0207 k per atom at 300 K.

| T (K) | γ = αBV/Cv | α along a (10⁻⁶/K) | along b | along c | α volume | Volume over the static one (%) | Cp (J/(K mol of atoms)) |
| --- | --- | --- | --- | --- | --- | --- | --- |
| 30 | 1.342 | 1.29 | 0.52 | −0.11 | 1.74 | 0.576 | 1.581 |
| 40 | 1.413 | 1.94 | 1.03 | 0.09 | 3.11 | 0.578 | 2.687 |
| 50 | 1.428 | 2.47 | 1.51 | 0.39 | 4.44 | 0.582 | 3.795 |
| 75 | 1.373 | 3.44 | 2.46 | 1.28 | 7.27 | 0.597 | 6.462 |
| 100 | 1.299 | 4.18 | 3.13 | 2.14 | 9.55 | 0.618 | 8.979 |
| 125 | 1.248 | 4.84 | 3.66 | 2.90 | 11.52 | 0.644 | 11.275 |
| 150 | 1.220 | 5.48 | 4.12 | 3.56 | 13.27 | 0.675 | 13.291 |
| 200 | 1.199 | 6.63 | 4.84 | 4.54 | 16.13 | 0.749 | 16.468 |
| 250 | 1.196 | 7.57 | 5.35 | 5.18 | 18.22 | 0.835 | 18.696 |
| 300 | 1.197 | 8.28 | 5.72 | 5.60 | 19.73 | 0.930 | 20.257 |
| 350 | 1.199 | 8.82 | 5.98 | 5.89 | 20.82 | 1.032 | 21.371 |
| 400 | 1.201 | 9.22 | 6.17 | 6.10 | 21.61 | 1.138 | 22.188 |
| 450 | 1.203 | 9.52 | 6.31 | 6.24 | 22.20 | 1.248 | 22.803 |
| 500 | 1.205 | 9.75 | 6.42 | 6.35 | 22.64 | 1.360 | 23.278 |
| 600 | 1.207 | 10.08 | 6.56 | 6.50 | 23.26 | 1.590 | 23.961 |
| 700 | 1.209 | 10.28 | 6.66 | 6.59 | 23.66 | 1.824 | 24.427 |
| 800 | 1.210 | 10.43 | 6.72 | 6.65 | 23.92 | 2.062 | 24.771 |
| 900 | 1.210 | 10.52 | 6.76 | 6.69 | 24.10 | 2.302 | 25.039 |
| 1000 | 1.211 | 10.60 | 6.79 | 6.72 | 24.24 | 2.544 | 25.260 |

Under 30 K the mesh is too coarse for the few modes that count.

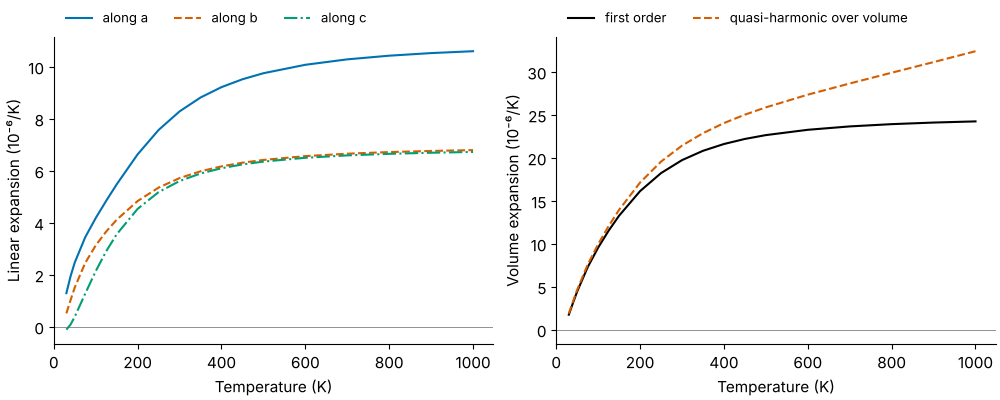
The coefficients of thermal expansion of S1250, along the conventional cell's axes to first order (left) and of its volume (right). The quasi-harmonic curve ends where its least free energy leaves the volumes in the fit, or at 1,000 K.

#### The quasi-harmonic approximation over volume

At each of these volumes the cell's shape and the atoms were relaxed in the static potential, and the phonons were calculated again. Energies are in meV per atom, the static one being measured from the static minimum.

| Change (%) | Volume (Å³/atom) | Static energy | Static pressure (GPa) | Lowest mode (THz) | Mean (THz) | Phonons' free energy at 0 K | 300 K | 600 K | 900 K | In the fit |
| --- | --- | --- | --- | --- | --- | --- | --- | --- | --- | --- |
| −3.5 | 12.272 | 8.33 | 6.202 | 0.47 | 9.884 | 61.32 | 29.83 | −62.96 | −193.16 | yes |
| −2.0 | 12.463 | 2.64 | 3.395 | 0.46 | 9.704 | 60.20 | 28.18 | −65.68 | −197.07 | yes |
| −1.0 | 12.590 | 0.64 | 1.641 | 0.46 | 9.591 | 59.50 | 27.16 | −67.38 | −199.50 | yes |
| 0.0 | 12.717 | 0.00 | 0.000 | 0.46 | 9.468 | 58.73 | 25.89 | −69.55 | −202.66 | yes |
| 1.0 | 12.844 | 0.62 | −1.544 | 0.45 | 9.353 | 58.02 | 24.74 | −71.52 | −205.52 | yes |
| 2.0 | 12.972 | 2.43 | −2.995 | 0.45 | 9.240 | 57.32 | 23.57 | −73.54 | −208.44 | yes |
| 3.5 | 13.162 | 7.21 | −5.008 | 0.44 | 9.069 | 56.26 | 21.75 | −76.72 | −213.08 | yes |
| 5.0 | 13.353 | 14.27 | −6.830 | 0.43 | 8.900 | 55.21 | 19.84 | −80.08 | −217.98 | yes |
| 7.0 | 13.607 | 26.86 | −8.976 | 0.42 | 8.679 | 53.84 | 17.29 | −84.63 | −224.64 | yes |
| 9.5 | 13.925 | 47.00 | −11.253 | 0.41 | 8.424 | 52.26 | 14.25 | −90.08 | −232.63 | yes |

The static energy is fitted by a third-order Birch–Murnaghan curve, which gives the calculated pressures within 0.06 GPa, and the phonons' free energy by a parabola, which misses it at 300 K by at most 0.104 meV per atom. Their sum F is least at the equilibrium volume. There B = V·∂²F/∂V², α = (∂s/∂V)/B with s the entropy, and Cp = Cv + T·V·B·α².

| T (K) | Volume (Å³/atom) | B (GPa) | α volume (10⁻⁶/K) | The same to first order | Cp (J/(K mol of atoms)) |
| --- | --- | --- | --- | --- | --- |
| 0 | 12.7900 | 155.6 | 0.0 | 0.0 | 0.000 |
| 50 | 12.7912 | 155.3 | 4.7 | 4.4 | 3.839 |
| 75 | 12.7933 | 155.0 | 7.6 | 7.3 | 6.513 |
| 100 | 12.7958 | 154.6 | 10.0 | 9.6 | 9.037 |
| 125 | 12.7995 | 154.1 | 12.1 | 11.5 | 11.343 |
| 150 | 12.8036 | 153.5 | 14.0 | 13.3 | 13.367 |
| 200 | 12.8136 | 152.3 | 17.1 | 16.1 | 16.551 |
| 250 | 12.8255 | 150.9 | 19.6 | 18.2 | 18.777 |
| 300 | 12.8388 | 149.4 | 21.4 | 19.7 | 20.332 |
| 350 | 12.8528 | 147.9 | 22.9 | 20.8 | 21.441 |
| 400 | 12.8681 | 146.4 | 24.0 | 21.6 | 22.253 |
| 450 | 12.8838 | 144.8 | 25.0 | 22.2 | 22.865 |
| 500 | 12.8999 | 143.2 | 25.9 | 22.6 | 23.340 |
| 600 | 12.9347 | 140.0 | 27.4 | 23.3 | 24.031 |
| 700 | 12.9706 | 136.7 | 28.7 | 23.7 | 24.516 |
| 800 | 13.0091 | 133.3 | 29.9 | 23.9 | 24.890 |
| 900 | 13.0487 | 129.8 | 31.1 | 24.1 | 25.202 |
| 1000 | 13.0901 | 126.3 | 32.4 | 24.2 | 25.479 |

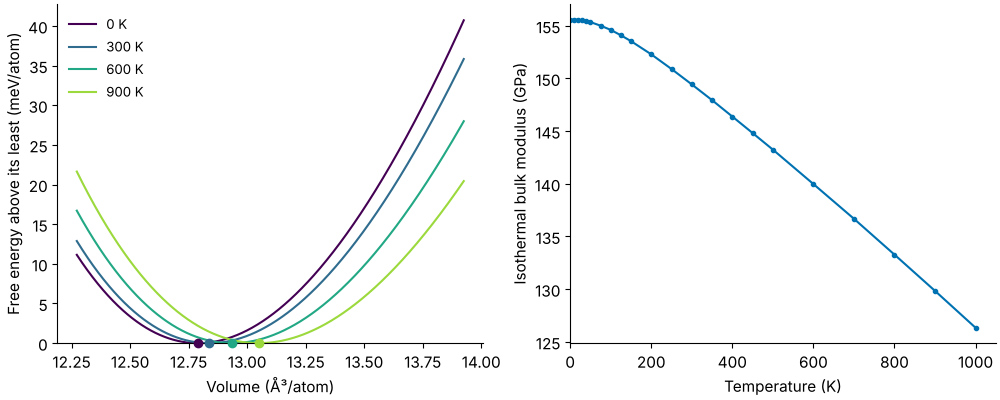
The fitted quasi-harmonic free energy of S1250 against volume, each curve measured from its own lowest value, with a dot on each minimum that lies inside the range (left). The bulk modulus is the curvature at the minimum (right).

#### Error bars

The first-order calculation was repeated with a supercell of 1365 atoms, a mesh of 12×8×6 and strains of ±1.0%. Its lowest mode is 0.59 THz. At 300 K the two runs give the following.

| Run | α along a (10⁻⁶/K) | along b | along c | α volume | γ = αBV/Cv | Static B (GPa) | Cp (J/(K mol of atoms)) | Entropy (J/(K mol of atoms)) |
| --- | --- | --- | --- | --- | --- | --- | --- | --- |
| Main | 8.28 | 5.72 | 5.60 | 19.73 | 1.20 | 159.10 | 20.26 | 22.36 |
| Repeated | 8.40 | 6.18 | 5.81 | 20.49 | 1.25 | 159.37 | 20.27 | 22.36 |

The fit over volume was repeated without an outer volume.

| Fit | B (GPa) | α volume (10⁻⁶/K) |
| --- | --- | --- |
| All volumes | 149.43 | 21.42 |
| Without the smallest | 150.27 | 21.66 |
| Without the largest | 148.38 | 21.58 |

| Value | Source | Arithmetic | Change |
| --- | --- | --- | --- |
| Volume expansion, first order (10⁻⁶/K) | supercell, mesh and strain | 20.49 − 19.73 | 0.76 |
| Volume expansion, first order (10⁻⁶/K) | the two theories | 21.42 − 19.73 | 1.69 |
| Volume expansion, quasi-harmonic over volume (10⁻⁶/K) | the two theories | 19.73 − 21.42 | −1.69 |
| Volume expansion, quasi-harmonic over volume (10⁻⁶/K) | the fit's range | 21.66 − 21.42 | 0.24 |
| Grüneisen parameter, αBV/Cv | supercell, mesh and strain | 1.25 − 1.20 | 0.05 |
| Grüneisen parameter, αBV/Cv | the two theories | 1.69 × 0.0607, which is BV/Cv in 10⁶ K | 0.10 |
| Cp (J/(K mol of atoms)) | supercell, mesh and strain | 20.27 − 20.26 | 0.01 |
| Cp (J/(K mol of atoms)) | the expansion's bar | 2 × 1.85/19.73 × 0.17, which is Cp − Cv | 0.03 |
| Vibrational entropy (J/(K mol of atoms)) | supercell, mesh and strain | 22.36 − 22.36 | 0.00 |
| Static bulk modulus (GPa) | supercell, mesh and strain | 159.37 − 159.10 | 0.27 |
| Bulk modulus, quasi-harmonic over volume (GPa) | the fit's range | 148.38 − 149.43 | −1.05 |

A value's bar is the root of the sum of the squares of its changes, and at least one in the last place that is printed.

### The polymorph's values

| At 300 K | Value | Error bar | The bar covers |
| --- | --- | --- | --- |
| Volume expansion, first order (10⁻⁶/K) | 19.7 | ±1.9 | supercell, mesh and strain; the two theories |
| Volume expansion, quasi-harmonic over volume (10⁻⁶/K) | 21.4 | ±1.7 | the two theories; the fit's range |
| Grüneisen parameter, αBV/Cv | 1.20 | ±0.11 | supercell, mesh and strain; the two theories |
| Cp (J/(K mol of atoms)) | 20.26 | ±0.03 | supercell, mesh and strain; the expansion's bar |
| Vibrational entropy (J/(K mol of atoms)) | 22.36 | ±0.01 | supercell, mesh and strain |
| Static bulk modulus (GPa) | 159.1 | ±0.3 | supercell, mesh and strain |
| Bulk modulus, quasi-harmonic over volume (GPa) | 149.4 | ±1.1 | the fit's range |
| Cp (J/(g K)) | 0.352 | ±0.001 | supercell, mesh and strain; the expansion's bar |
| Debye temperature of the hot limit, from the mean square frequency (K) | 673 | not calculated | nothing |

The linear expansion of S1250 at 300 K, to first order and in 10⁻⁶/K, is:

| Run | Along a | Along b | Along c | Least principal value | Middle | Greatest |
| --- | --- | --- | --- | --- | --- | --- |
| Main | 8.3 | 5.7 | 5.6 | 3.5 | 5.7 | 10.5 |
| Repeated with other settings | 8.4 | 6.2 | 5.8 | 4.3 | 6.2 | 10.0 |

As a test, six supercells were drawn from the harmonic phonons' own distribution of displacements, with zero-point motion. This is the rms force that the harmonic constants miss in them, as a share of the whole, at the first of 100, 300 and 600 K where it passes 40%. The test's supercell is smaller than the phonons', and has harmonic constants of its own. A large share need not shift an element's mean frequency much.

| T (K) | All atoms of S1250 | O | Sr | Mo | Ba | Pb |
| --- | --- | --- | --- | --- | --- | --- |
| 300 | 22% | 21% | 29% | 21% | 20% | 40% |

No bar covers anharmonicity beyond the quasi-harmonic level or the functional's error. The potential has no spins, so magnetic order, its heat capacity and its coupling to the lattice are left out. For Pb in S1250 40% of the rms force isn't harmonic at 300 K, so that element's motion is rough from there. No separate long-range electric term is added to the phonons, so the splitting of longitudinal from transverse optical modes is missing at Γ and rough near it. Values above room temperature assume that the phase survives. The electrons' heat capacity is left out.

## Optical properties of BaSrMo3PbO9 in polymorph S1250

It is one ordered structure, in space group Pm.

#### Set-up

The cell has 15 atoms, and these vectors in Å, which fix the axes x, y and z and all fractional coordinates: a₁ = (3.8884, 0.0000, 0.0020); a₂ = (0.0000, 5.8141, 0.0000); a₃ = (-0.1650, 0.0000, 8.5494). The ground state is that of r²SCAN+rVV10 in VASP, at 600 eV on a 9×6×4 mesh, with 132 valence electrons. A Hubbard U − J of 0.6 eV on the d shell of Mo is added, as calculated in VASP for this composition, chosen within the range tried to match HSE06's moment, and the structure is kept as it was relaxed, without a U and with the relaxation's own spins. That relaxation ended with no gap. The spins are collinear, with opposed sublattices, as in the relaxation, which need not be the lowest order.

```
       N       E                     dE             d eps       ncg     rms          rms(c)
DAV:   1     0.283307545804E+04    0.28331E+04   -0.68922E+04 28617   0.240E+03
DAV:   2     0.336494475882E+03   -0.24966E+04   -0.23186E+04 31699   0.107E+03
DAV:   3    -0.274935145958E+03   -0.61143E+03   -0.59119E+03 37277   0.509E+02
DAV:   4    -0.347187526211E+03   -0.72252E+02   -0.70757E+02 43442   0.206E+02
DAV:   5    -0.352927688732E+03   -0.57402E+01   -0.53711E+01 43624   0.548E+01
DAV:   6    -0.353737025407E+03   -0.80934E+00   -0.75089E+00 46694   0.152E+01    0.337E+01
DAV:   7    -0.273691159034E+03    0.80046E+02   -0.30861E+01 43872   0.487E+01    0.181E+01
DAV:   8    -0.267432804090E+03    0.62584E+01   -0.52319E+01 46760   0.425E+01    0.110E+01
DAV:   9    -0.268100487762E+03   -0.66768E+00   -0.43695E+00 41152   0.159E+01    0.940E+00
DAV:  10    -0.268119669247E+03   -0.19181E-01   -0.43048E-01 44840   0.440E+00    0.679E+00
DAV:  11    -0.268160795505E+03   -0.41126E-01   -0.25882E-01 41216   0.429E+00    0.346E+00
DAV:  12    -0.268191176200E+03   -0.30381E-01   -0.28818E-01 41848   0.484E+00    0.979E-01
DAV:  13    -0.268195820200E+03   -0.46440E-02   -0.41362E-02 44768   0.163E+00    0.768E-01
DAV:  14    -0.268197641774E+03   -0.18216E-02   -0.68211E-03 43472   0.624E-01    0.465E-01
DAV:  15    -0.268198606381E+03   -0.96461E-03   -0.31717E-03 46616   0.521E-01    0.158E-01
DAV:  16    -0.268198579522E+03    0.26859E-04   -0.11939E-03 43960   0.288E-01    0.705E-02
DAV:  17    -0.268198612669E+03   -0.33146E-04   -0.15264E-04 41400   0.881E-02    0.741E-02
DAV:  18    -0.268198633066E+03   -0.20398E-04   -0.42879E-05 34416   0.466E-02    0.478E-02
DAV:  19    -0.268198641397E+03   -0.83304E-05   -0.22065E-05 22864   0.326E-02    0.168E-02
DAV:  20    -0.268198642151E+03   -0.75444E-06   -0.63796E-06 20056   0.290E-02
   1 F= -.26819864E+03 E0= -.26819439E+03  d E =-.850654E-02  mag=     2.2044
```

Its density was then held while many empty bands were found on other meshes. ε₂ is the sum of the squared dipoles of all the vertical transitions at each energy, broadened by Gaussians of 0.2 eV, and ε₁ follows from it by the Kramers–Kronig relation. This treats electrons and holes as independent, so it has no excitons, no local fields and no transitions that need a phonon. These are the optical run's main settings.

```
ENCUT = 600
NBANDS = 137
ISMEAR = 0
SIGMA = 0.2
ISPIN = 2
LDAU = True
LDAUL = -1 -1 2 -1 -1
LDAUU = 0.0 0.0 0.6 0.0 0.0
METAGGA = R2SCAN
LUSE_VDW = True
BPARAM = 11.95
CPARAM = 0.0093
ICHARG = 11
LOPTICS = True
OMEGAMAX = 120
NEDOS = 12001
CSHIFT = 0.01
```

#### Convergence

Bands cross the Fermi level, so there is no gap, and the free electrons screen light with a plasma energy ωp, which their velocities at the Fermi level set. A run is complete up to its top band's lowest level, measured from the Fermi level, and VASP rounds the number of bands up to suit its processors.

On the 8×6×4 mesh VASP gives this tensor of ωp², in eV²:

```
 plasma frequency squared (from intraband transitions)
      20.202       0.000       0.015
       0.000       0.198       0.000
       0.015       0.000       0.343
```

On the 9×6×4 mesh VASP gives this tensor of ωp², in eV²:

```
 plasma frequency squared (from intraband transitions)
      20.763       0.000       0.023
       0.000       0.151       0.000
       0.023       0.000       0.192
```

On the 10×7×5 mesh VASP gives this tensor of ωp², in eV²:

```
 plasma frequency squared (from intraband transitions)
      32.845       0.000       0.018
       0.000       0.170       0.000
       0.018       0.000       0.263
```

| Mesh | Distinct points | Bands | Complete to (eV) | ωp² along x (eV²) | Along y | Along z |
| --- | --- | --- | --- | --- | --- | --- |
| 8×6×4 | 72 | 144 | 22.82 | 20.20 | 0.20 | 0.34 |
| 9×6×4 | 76 | 144 | 22.74 | 20.76 | 0.15 | 0.19 |
| 10×7×5 | 104 | 144 | 22.88 | 32.84 | 0.17 | 0.26 |

A metal's sums are rough, so the meshes are averaged. The free electrons add −ωp² / (ω (ω + iγ)) to the tensor, with an assumed damping γ of 0.1 eV. VASP's mean ωp² is 8.347 eV², whose root is 2.89 eV. That is rough, and its filling is smeared by 0.2 eV. The calculation of the carriers, which interpolates the bands to a far denser mesh, gave principal plasma energies of 0.377, 0.501 and 5.077 eV. Those are used from here on, along their own axes: 0.377 eV along (0.00, 1.00, 0.00), 0.501 eV along (0.00, 0.00, 1.00) and 5.077 eV along (1.00, 0.00, 0.00).

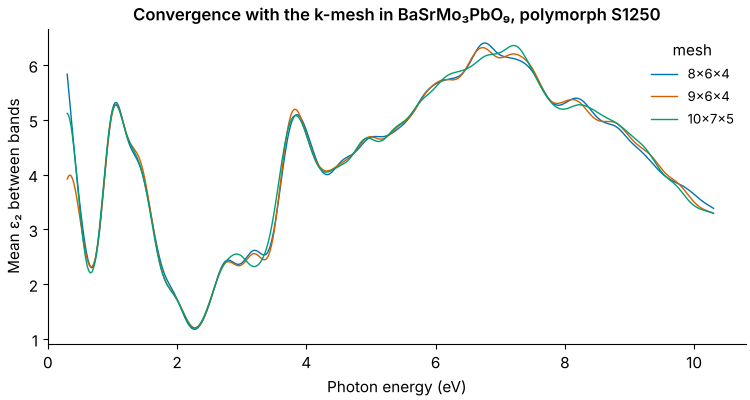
The mean ε₂ of transitions between bands on each k-mesh, as calculated, with no shift and no further smoothing.

#### The spectrum

 These are rows of VASP's imaginary part, every 0.1 eV and then every 0.5, on the 10×7×5 mesh, which has only the transitions between bands.

```
  frequency dependent IMAGINARY DIELECTRIC FUNCTION (independent particle, no local field effects) density-density
     E(ev)      X         Y         Z
    0.100000    1.381564    2.299180    4.364640
    0.200000    2.655911    3.690145    7.201163
    0.300000    3.656176    3.959701    7.756072
    0.400000    3.946849    3.320559    6.304231
    0.500000    3.423914    2.308821    4.204714
    0.600000    2.605762    1.571507    2.982905
    0.700000    1.908746    1.444358    3.448462
    0.800000    1.417661    1.986826    5.697923
    0.900000    1.155505    2.932261    8.780258
    1.000000    1.065560    3.613688   10.829083
    1.100000    1.034409    3.555333   11.000260
    1.200000    1.039427    3.011357   10.354066
    1.300000    1.105297    2.530410    9.871232
    1.400000    1.180206    2.297137    9.300771
    1.500000    1.163066    2.178461    8.167494
    1.600000    1.026110    2.093800    6.476744
    1.700000    0.856586    2.109777    4.671712
    1.800000    0.742427    2.293132    3.290580
    1.900000    0.666253    2.543944    2.467656
    2.000000    0.565154    2.575242    2.000855
    2.100000    0.434988    2.198882    1.771071
    2.200000    0.330553    1.584727    1.838978
    2.300000    0.297149    1.067665    2.260785
    2.400000    0.337732    0.848470    2.924144
    2.500000    0.429205    0.964949    3.621069
    2.600000    0.535675    1.325866    4.204277
    2.700000    0.610352    1.673708    4.634447
    2.800000    0.630597    1.733857    5.053762
    2.900000    0.634164    1.522341    5.491405
    3.000000    0.685347    1.309658    5.544815
    3.100000    0.825811    1.272535    5.062003
    3.200000    1.071682    1.360175    4.537027
    3.300000    1.448948    1.442360    4.372734
    3.400000    1.996498    1.480730    4.687971
    3.500000    2.660900    1.545150    5.694704
    3.600000    3.262389    1.683838    7.290430
    3.700000    3.685747    1.854639    8.704068
    3.800000    3.978194    2.028302    9.182806
    3.900000    4.165786    2.268775    8.608488
    4.000000    4.190006    2.611138    7.372177
    4.100000    4.114762    2.962383    6.041884
    4.200000    4.151333    3.229274    5.001300
    4.300000    4.417631    3.419660    4.302581
    4.400000    4.822673    3.559912    3.866101
    4.500000    5.203672    3.635519    3.610535
    4.600000    5.569939    3.644916    3.436191
    4.700000    6.091433    3.645589    3.272925
    4.800000    6.726741    3.694089    3.136608
    4.900000    7.112706    3.769164    3.077995
    5.000000    6.984948    3.836624    3.145613
    5.100000    6.509082    3.923159    3.394044
    5.200000    6.053957    4.056978    3.825840
    5.300000    5.751464    4.222826    4.330669
    5.400000    5.455948    4.409539    4.782985
    5.500000    5.030386    4.640768    5.224117
    5.600000    4.474777    4.913610    5.850598
    5.700000    3.899205    5.133581    6.690695
    5.800000    3.474806    5.242856    7.424397
    5.900000    3.311172    5.377446    7.756605
    6.000000    3.370947    5.670814    7.752083
    6.100000    3.529363    6.011323    7.647801
    6.200000    3.665662    6.254669    7.550350
    6.300000    3.727421    6.478599    7.395099
    6.400000    3.792424    6.759824    7.140620
    6.500000    3.988677    6.984125    6.861505
    6.600000    4.306538    7.108828    6.648582
    6.700000    4.570319    7.239716    6.541731
    6.800000    4.625453    7.373503    6.544921
    6.900000    4.531465    7.454777    6.617217
    7.000000    4.486561    7.549019    6.657629
    7.100000    4.586854    7.734152    6.587794
    7.200000    4.757806    7.922009    6.395982
    7.300000    4.881181    7.904285    6.117546
    7.400000    4.916351    7.602193    5.850437
    7.500000    4.896751    7.131455    5.655113
    7.600000    4.857099    6.660940    5.476162
    7.700000    4.812826    6.300141    5.266268
    7.800000    4.802230    6.064745    5.044211
    7.900000    4.876259    5.916400    4.851650
    8.000000    5.039294    5.829758    4.726516
    8.100000    5.249222    5.794866    4.665797
    8.200000    5.438173    5.748659    4.636075
    8.300000    5.553173    5.618338    4.621115
    8.400000    5.602238    5.436596    4.600613
    8.500000    5.617643    5.280747    4.529158
    8.600000    5.634513    5.170457    4.402536
    8.700000    5.677924    5.074083    4.273198
    8.800000    5.713837    4.945547    4.168274
    8.900000    5.688506    4.782878    4.081694
    9.000000    5.593475    4.631833    4.018059
    9.100000    5.460768    4.515250    3.965684
    9.200000    5.340568    4.406073    3.874912
    9.300000    5.234006    4.255970    3.710222
    9.400000    5.080263    4.060838    3.510428
    9.500000    4.887368    3.877483    3.366664
    9.600000    4.726367    3.732669    3.321415
    9.700000    4.567616    3.592445    3.328482
    9.800000    4.327234    3.433303    3.333252
    9.900000    4.047748    3.278236    3.321428
   10.000000    3.851742    3.168339    3.285865
   10.100000    3.766297    3.130384    3.218007
   10.200000    3.715409    3.159764    3.126402
   10.300000    3.637956    3.208245    3.038083
   10.500000    3.354615    3.142629    2.952962
   11.000000    2.705050    2.732194    2.530028
   11.500000    2.300744    2.583196    2.298047
   12.000000    2.412528    2.439722    2.321562
   12.500000    2.069008    1.905409    2.270553
   13.000000    1.566553    1.725909    1.785496
   13.500000    1.282368    1.468288    1.587403
   14.000000    1.326667    1.376288    1.238574
   14.500000    1.336349    1.341775    1.088316
   15.000000    1.106976    1.363671    1.047634
   15.500000    1.179244    1.366700    1.178423
   16.000000    1.236094    1.257897    1.112074
   16.500000    1.527973    1.339028    1.272279
   17.000000    1.522528    1.366611    1.280826
   17.500000    1.218153    1.277636    1.433750
   18.000000    1.394506    1.475460    1.642363
   18.500000    1.675028    2.002204    2.085347
   19.000000    2.003863    2.558089    2.585444
   19.500000    2.103033    2.680438    2.693028
   20.000000    2.736987    2.157577    2.579398
   20.500000    2.027496    1.780277    2.169756
   21.000000    1.706938    1.922798    1.877341
   21.500000    1.581179    1.879350    1.667106
   22.000000    1.424139    1.705659    1.597525
   22.500000    1.449544    1.603408    1.468566
```

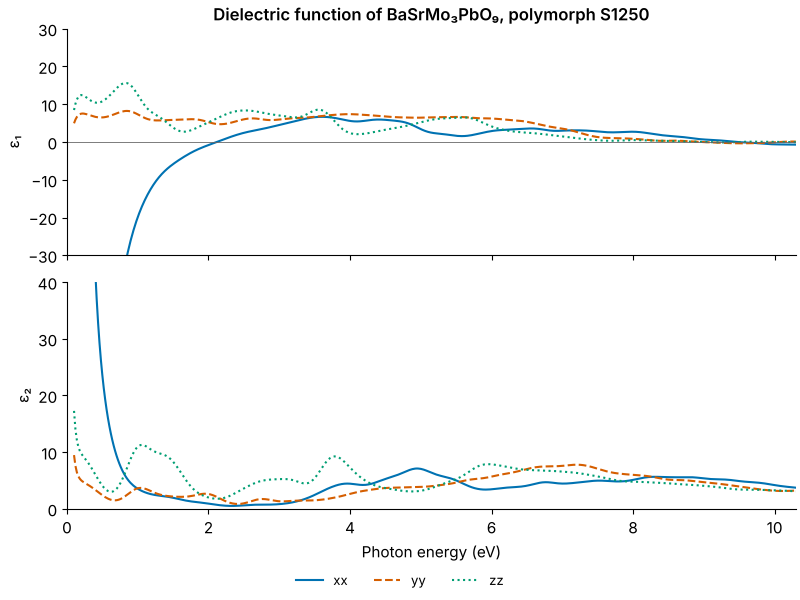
The real (top) and imaginary (bottom) diagonal parts of the dielectric tensor from independent transitions in r²SCAN+rVV10+U, with the free electrons' term. It is drawn from 0.1 eV, with the scales cut.

The table gives the tensor that results, in the axes above, each value as a mean over 0.02 eV. The complex index is n + ik = √ε, the absorption coefficient is α = 4πk/λ, and the reflectance face on is |(√ε − 1)/(√ε + 1)|². In the table n, k and α are those of the mean of the tensor's diagonal, and R is the mean over its three principal polarisations.

| Energy (eV) | ε₁ xx | ε₁ yy | ε₁ zz | ε₂ xx | ε₂ yy | ε₂ zz | n | k | α (1/µm) | R (%) |
| --- | --- | --- | --- | --- | --- | --- | --- | --- | --- | --- |
| 0.2 | -505.67 | 7.49 | 12.42 | 261.02 | 5.03 | 9.79 | 3.485 | 13.193 | 26.74 | 53.8 |
| 0.3 | -249.17 | 7.22 | 11.43 | 89.81 | 4.20 | 8.11 | 1.898 | 8.969 | 27.27 | 52.2 |
| 0.4 | -144.38 | 6.65 | 10.44 | 42.03 | 3.34 | 6.06 | 1.291 | 6.640 | 26.92 | 50.2 |
| 0.5 | -93.19 | 6.49 | 10.75 | 23.59 | 2.39 | 4.07 | 0.977 | 5.125 | 25.97 | 48.8 |
| 0.6 | -64.55 | 6.86 | 12.23 | 14.55 | 1.67 | 3.03 | 0.807 | 3.975 | 24.17 | 49.1 |
| 0.7 | -46.69 | 7.55 | 14.18 | 9.40 | 1.50 | 3.50 | 0.802 | 2.994 | 21.24 | 50.5 |
| 0.8 | -34.63 | 8.14 | 15.54 | 6.33 | 2.02 | 5.69 | 1.069 | 2.190 | 17.75 | 51.9 |
| 0.9 | -26.10 | 8.09 | 15.02 | 4.54 | 2.95 | 8.80 | 1.504 | 1.805 | 16.47 | 52.6 |
| 1.0 | -19.94 | 7.31 | 12.50 | 3.53 | 3.61 | 10.95 | 1.730 | 1.742 | 17.66 | 52.3 |
| 1.1 | -15.40 | 6.35 | 9.65 | 2.91 | 3.55 | 11.13 | 1.742 | 1.684 | 18.77 | 50.9 |
| 1.2 | -11.97 | 5.80 | 7.85 | 2.53 | 3.03 | 10.35 | 1.717 | 1.545 | 18.80 | 49.0 |
| 1.3 | -9.36 | 5.70 | 6.68 | 2.32 | 2.55 | 9.81 | 1.732 | 1.412 | 18.60 | 47.3 |
| 1.4 | -7.38 | 5.76 | 5.31 | 2.15 | 2.28 | 9.35 | 1.730 | 1.328 | 18.84 | 45.8 |
| 1.5 | -5.86 | 5.84 | 3.82 | 1.93 | 2.15 | 8.30 | 1.671 | 1.235 | 18.78 | 44.1 |
| 1.6 | -4.57 | 5.92 | 2.86 | 1.65 | 2.10 | 6.58 | 1.601 | 1.076 | 17.45 | 41.8 |
| 1.7 | -3.41 | 6.00 | 2.81 | 1.40 | 2.15 | 4.73 | 1.596 | 0.864 | 14.89 | 38.3 |
| 1.8 | -2.40 | 6.01 | 3.45 | 1.22 | 2.35 | 3.31 | 1.679 | 0.683 | 12.45 | 34.4 |
| 1.9 | -1.55 | 5.76 | 4.32 | 1.07 | 2.60 | 2.46 | 1.781 | 0.573 | 11.04 | 30.6 |
| 2.0 | -0.82 | 5.24 | 5.20 | 0.90 | 2.60 | 1.98 | 1.858 | 0.492 | 9.98 | 26.1 |
| 2.1 | -0.12 | 4.79 | 6.08 | 0.72 | 2.19 | 1.77 | 1.936 | 0.403 | 8.58 | 19.2 |
| 2.2 | 0.58 | 4.72 | 6.95 | 0.57 | 1.57 | 1.85 | 2.047 | 0.325 | 7.25 | 13.5 |
| 2.3 | 1.26 | 5.02 | 7.70 | 0.50 | 1.06 | 2.26 | 2.178 | 0.292 | 6.81 | 13.4 |
| 2.4 | 1.88 | 5.51 | 8.18 | 0.52 | 0.84 | 2.90 | 2.299 | 0.309 | 7.51 | 14.9 |
| 2.5 | 2.42 | 5.99 | 8.34 | 0.60 | 0.95 | 3.59 | 2.390 | 0.358 | 9.08 | 16.5 |
| 2.6 | 2.85 | 6.24 | 8.27 | 0.68 | 1.31 | 4.22 | 2.442 | 0.424 | 11.18 | 17.7 |
| 2.7 | 3.22 | 6.14 | 7.99 | 0.72 | 1.65 | 4.74 | 2.453 | 0.483 | 13.20 | 18.4 |
| 2.8 | 3.61 | 5.88 | 7.61 | 0.72 | 1.69 | 5.04 | 2.441 | 0.508 | 14.43 | 18.6 |
| 2.9 | 4.04 | 5.80 | 7.28 | 0.74 | 1.49 | 5.17 | 2.441 | 0.505 | 14.83 | 18.9 |
| 3.0 | 4.49 | 5.95 | 7.01 | 0.81 | 1.32 | 5.23 | 2.462 | 0.498 | 15.13 | 19.5 |
| 3.1 | 4.96 | 6.16 | 6.74 | 0.94 | 1.32 | 5.23 | 2.490 | 0.501 | 15.74 | 20.1 |
| 3.2 | 5.43 | 6.29 | 6.50 | 1.16 | 1.40 | 5.03 | 2.515 | 0.502 | 16.30 | 20.6 |
| 3.3 | 5.87 | 6.37 | 6.65 | 1.47 | 1.44 | 4.61 | 2.557 | 0.491 | 16.42 | 20.9 |
| 3.4 | 6.26 | 6.48 | 7.43 | 1.90 | 1.45 | 4.51 | 2.640 | 0.496 | 17.10 | 21.8 |
| 3.5 | 6.55 | 6.66 | 8.36 | 2.43 | 1.49 | 5.40 | 2.740 | 0.567 | 20.11 | 23.4 |
| 3.6 | 6.65 | 6.87 | 8.42 | 3.04 | 1.60 | 7.15 | 2.794 | 0.703 | 25.66 | 25.0 |
| 3.7 | 6.56 | 7.06 | 7.13 | 3.62 | 1.78 | 8.75 | 2.765 | 0.853 | 31.98 | 26.2 |
| 3.8 | 6.31 | 7.22 | 5.10 | 4.10 | 2.01 | 9.22 | 2.669 | 0.957 | 36.87 | 26.8 |
| 3.9 | 5.93 | 7.33 | 3.33 | 4.39 | 2.29 | 8.52 | 2.552 | 0.993 | 39.24 | 26.8 |
| 4.0 | 5.57 | 7.36 | 2.35 | 4.42 | 2.62 | 7.27 | 2.457 | 0.971 | 39.36 | 26.1 |
| 4.1 | 5.43 | 7.30 | 2.06 | 4.27 | 2.93 | 6.06 | 2.403 | 0.919 | 38.21 | 24.9 |
| 4.2 | 5.58 | 7.18 | 2.18 | 4.20 | 3.17 | 5.10 | 2.394 | 0.868 | 36.95 | 23.8 |
| 4.3 | 5.83 | 7.05 | 2.48 | 4.39 | 3.37 | 4.40 | 2.413 | 0.840 | 36.59 | 23.0 |
| 4.4 | 5.94 | 6.91 | 2.87 | 4.81 | 3.53 | 3.93 | 2.438 | 0.839 | 37.40 | 22.7 |
| 4.5 | 5.86 | 6.75 | 3.23 | 5.25 | 3.66 | 3.64 | 2.451 | 0.853 | 38.91 | 22.6 |
| 4.6 | 5.69 | 6.61 | 3.55 | 5.66 | 3.71 | 3.43 | 2.457 | 0.868 | 40.48 | 22.7 |
| 4.7 | 5.48 | 6.52 | 3.88 | 6.11 | 3.74 | 3.23 | 2.465 | 0.884 | 42.13 | 22.9 |
| 4.8 | 5.07 | 6.47 | 4.28 | 6.64 | 3.78 | 3.08 | 2.470 | 0.911 | 44.32 | 23.3 |
| 4.9 | 4.32 | 6.43 | 4.75 | 7.04 | 3.82 | 3.05 | 2.461 | 0.943 | 46.82 | 23.9 |
| 5.0 | 3.40 | 6.43 | 5.23 | 7.03 | 3.85 | 3.17 | 2.438 | 0.961 | 48.69 | 24.4 |
| 5.1 | 2.68 | 6.48 | 5.68 | 6.62 | 3.92 | 3.44 | 2.423 | 0.962 | 49.71 | 24.8 |
| 5.2 | 2.32 | 6.53 | 6.02 | 6.12 | 4.05 | 3.85 | 2.426 | 0.963 | 50.77 | 25.0 |
| 5.3 | 2.12 | 6.57 | 6.21 | 5.75 | 4.20 | 4.33 | 2.433 | 0.978 | 52.51 | 25.2 |
| 5.4 | 1.87 | 6.61 | 6.32 | 5.44 | 4.37 | 4.77 | 2.435 | 0.998 | 54.62 | 25.5 |
| 5.5 | 1.63 | 6.64 | 6.42 | 5.00 | 4.62 | 5.23 | 2.435 | 1.016 | 56.66 | 25.7 |
| 5.6 | 1.56 | 6.58 | 6.51 | 4.43 | 4.91 | 5.86 | 2.441 | 1.038 | 58.89 | 25.6 |
| 5.7 | 1.74 | 6.43 | 6.34 | 3.88 | 5.14 | 6.68 | 2.446 | 1.070 | 61.84 | 25.3 |
| 5.8 | 2.12 | 6.30 | 5.74 | 3.52 | 5.28 | 7.44 | 2.439 | 1.109 | 65.21 | 25.1 |
| 5.9 | 2.54 | 6.25 | 4.90 | 3.38 | 5.43 | 7.82 | 2.423 | 1.144 | 68.39 | 25.2 |
| 6.0 | 2.89 | 6.21 | 4.12 | 3.43 | 5.67 | 7.84 | 2.405 | 1.174 | 71.38 | 25.5 |
| 6.1 | 3.11 | 6.08 | 3.52 | 3.57 | 5.95 | 7.66 | 2.383 | 1.201 | 74.27 | 25.8 |
| 6.2 | 3.22 | 5.91 | 3.09 | 3.71 | 6.17 | 7.43 | 2.360 | 1.223 | 76.84 | 26.1 |
| 6.3 | 3.30 | 5.77 | 2.79 | 3.80 | 6.40 | 7.19 | 2.341 | 1.237 | 79.01 | 26.2 |
| 6.4 | 3.41 | 5.61 | 2.60 | 3.88 | 6.69 | 6.98 | 2.333 | 1.254 | 81.35 | 26.4 |
| 6.5 | 3.54 | 5.34 | 2.46 | 4.07 | 7.01 | 6.86 | 2.330 | 1.284 | 84.56 | 26.9 |
| 6.6 | 3.56 | 4.96 | 2.31 | 4.36 | 7.28 | 6.80 | 2.317 | 1.326 | 88.72 | 27.4 |
| 6.7 | 3.37 | 4.53 | 2.13 | 4.62 | 7.43 | 6.77 | 2.286 | 1.372 | 93.15 | 27.9 |
| 6.8 | 3.09 | 4.13 | 1.92 | 4.67 | 7.48 | 6.72 | 2.240 | 1.404 | 96.77 | 28.1 |
| 6.9 | 2.94 | 3.81 | 1.69 | 4.53 | 7.50 | 6.65 | 2.196 | 1.418 | 99.14 | 28.1 |
| 7.0 | 2.98 | 3.53 | 1.47 | 4.44 | 7.57 | 6.55 | 2.167 | 1.427 | 101.27 | 28.1 |
| 7.1 | 3.06 | 3.17 | 1.25 | 4.48 | 7.69 | 6.45 | 2.143 | 1.449 | 104.25 | 28.4 |
| 7.2 | 3.08 | 2.69 | 1.01 | 4.60 | 7.77 | 6.32 | 2.108 | 1.478 | 107.84 | 28.9 |
| 7.3 | 3.05 | 2.14 | 0.79 | 4.74 | 7.68 | 6.14 | 2.061 | 1.502 | 111.12 | 29.2 |
| 7.4 | 2.94 | 1.64 | 0.61 | 4.88 | 7.42 | 5.93 | 2.006 | 1.515 | 113.60 | 29.4 |
| 7.5 | 2.77 | 1.29 | 0.46 | 4.96 | 7.06 | 5.70 | 1.950 | 1.515 | 115.13 | 29.4 |
| 7.6 | 2.61 | 1.11 | 0.34 | 4.93 | 6.69 | 5.44 | 1.897 | 1.499 | 115.47 | 29.1 |
| 7.7 | 2.54 | 1.03 | 0.31 | 4.85 | 6.39 | 5.17 | 1.860 | 1.471 | 114.80 | 28.5 |
| 7.8 | 2.58 | 1.00 | 0.37 | 4.81 | 6.20 | 4.95 | 1.844 | 1.443 | 114.08 | 28.0 |
| 7.9 | 2.67 | 0.93 | 0.45 | 4.89 | 6.08 | 4.82 | 1.842 | 1.429 | 114.39 | 27.7 |
| 8.0 | 2.71 | 0.84 | 0.49 | 5.09 | 5.98 | 4.78 | 1.844 | 1.433 | 116.18 | 27.8 |
| 8.1 | 2.60 | 0.71 | 0.47 | 5.36 | 5.88 | 4.74 | 1.835 | 1.452 | 119.19 | 28.2 |
| 8.2 | 2.35 | 0.54 | 0.43 | 5.56 | 5.77 | 4.69 | 1.811 | 1.474 | 122.51 | 28.6 |
| 8.3 | 2.05 | 0.37 | 0.38 | 5.63 | 5.56 | 4.63 | 1.774 | 1.487 | 125.07 | 28.8 |
| 8.4 | 1.81 | 0.30 | 0.32 | 5.61 | 5.32 | 4.57 | 1.738 | 1.486 | 126.54 | 28.7 |
| 8.5 | 1.62 | 0.33 | 0.25 | 5.57 | 5.13 | 4.49 | 1.710 | 1.480 | 127.55 | 28.6 |
| 8.6 | 1.47 | 0.35 | 0.20 | 5.55 | 5.07 | 4.39 | 1.691 | 1.479 | 128.93 | 28.6 |
| 8.7 | 1.30 | 0.27 | 0.17 | 5.57 | 5.04 | 4.30 | 1.671 | 1.487 | 131.12 | 28.7 |
| 8.8 | 1.08 | 0.14 | 0.12 | 5.57 | 4.96 | 4.23 | 1.641 | 1.499 | 133.68 | 29.0 |
| 8.9 | 0.83 | 0.04 | 0.05 | 5.49 | 4.81 | 4.14 | 1.602 | 1.503 | 135.59 | 29.2 |
| 9.0 | 0.66 | -0.03 | 0.00 | 5.35 | 4.68 | 4.05 | 1.566 | 1.498 | 136.65 | 29.2 |
| 9.1 | 0.56 | -0.11 | -0.06 | 5.24 | 4.56 | 3.94 | 1.535 | 1.491 | 137.56 | 29.2 |
| 9.2 | 0.45 | -0.19 | -0.11 | 5.20 | 4.43 | 3.81 | 1.504 | 1.488 | 138.73 | 29.2 |
| 9.3 | 0.28 | -0.27 | -0.13 | 5.15 | 4.27 | 3.64 | 1.469 | 1.483 | 139.78 | 29.3 |
| 9.4 | 0.09 | -0.34 | -0.09 | 5.04 | 4.10 | 3.49 | 1.431 | 1.470 | 140.05 | 29.1 |
| 9.5 | -0.05 | -0.36 | 0.00 | 4.88 | 3.90 | 3.39 | 1.401 | 1.449 | 139.51 | 28.7 |
| 9.6 | -0.14 | -0.35 | 0.07 | 4.75 | 3.72 | 3.37 | 1.380 | 1.430 | 139.15 | 28.3 |
| 9.7 | -0.24 | -0.32 | 0.08 | 4.67 | 3.56 | 3.37 | 1.361 | 1.420 | 139.57 | 28.2 |
| 9.8 | -0.40 | -0.27 | 0.05 | 4.56 | 3.41 | 3.33 | 1.335 | 1.410 | 140.08 | 28.1 |
| 9.9 | -0.54 | -0.20 | 0.04 | 4.38 | 3.27 | 3.28 | 1.307 | 1.394 | 139.87 | 27.8 |
| 10.0 | -0.63 | -0.09 | 0.03 | 4.17 | 3.17 | 3.24 | 1.285 | 1.372 | 139.07 | 27.4 |
| 10.1 | -0.66 | 0.02 | 0.00 | 3.99 | 3.13 | 3.20 | 1.272 | 1.352 | 138.42 | 27.0 |
| 10.2 | -0.68 | 0.10 | -0.04 | 3.84 | 3.15 | 3.15 | 1.261 | 1.340 | 138.49 | 26.8 |
| 10.5 | -0.82 | -0.04 | -0.06 | 3.42 | 3.17 | 2.93 | 1.201 | 1.322 | 140.66 | 27.1 |
| 11.0 | -0.64 | -0.05 | -0.15 | 2.63 | 2.71 | 2.54 | 1.086 | 1.208 | 134.72 | 25.4 |
| 11.5 | -0.26 | 0.15 | 0.14 | 2.22 | 2.57 | 2.28 | 1.087 | 1.083 | 126.23 | 21.5 |
| 12.0 | -0.09 | -0.15 | 0.21 | 2.31 | 2.46 | 2.34 | 1.086 | 1.090 | 132.63 | 21.7 |
| 12.5 | -0.21 | -0.09 | 0.01 | 2.09 | 1.87 | 2.26 | 0.995 | 1.042 | 131.99 | 21.5 |
| 13.0 | -0.29 | 0.17 | -0.12 | 1.68 | 1.74 | 1.80 | 0.912 | 0.954 | 125.76 | 20.3 |
| 13.5 | 0.05 | 0.24 | 0.04 | 1.31 | 1.46 | 1.58 | 0.885 | 0.819 | 112.05 | 16.3 |
| 14.0 | 0.36 | 0.47 | 0.14 | 1.25 | 1.39 | 1.25 | 0.912 | 0.712 | 100.98 | 12.6 |
| 14.5 | 0.47 | 0.66 | 0.48 | 1.31 | 1.34 | 1.09 | 0.974 | 0.641 | 94.16 | 9.6 |
| 15.0 | 0.64 | 0.78 | 0.76 | 1.15 | 1.35 | 1.04 | 1.028 | 0.575 | 87.45 | 7.5 |
| 15.5 | 0.78 | 0.76 | 0.93 | 1.17 | 1.37 | 1.17 | 1.074 | 0.576 | 90.52 | 7.3 |
| 16.0 | 1.04 | 0.94 | 1.01 | 1.22 | 1.27 | 1.11 | 1.130 | 0.530 | 85.91 | 6.2 |
| 16.5 | 1.04 | 1.08 | 1.17 | 1.54 | 1.35 | 1.28 | 1.197 | 0.581 | 97.13 | 7.3 |
| 17.0 | 0.79 | 1.06 | 1.31 | 1.49 | 1.36 | 1.29 | 1.182 | 0.585 | 100.79 | 7.6 |
| 17.5 | 0.99 | 1.24 | 1.42 | 1.21 | 1.29 | 1.42 | 1.225 | 0.533 | 94.47 | 6.5 |
| 18.0 | 1.25 | 1.53 | 1.60 | 1.45 | 1.48 | 1.68 | 1.339 | 0.574 | 104.65 | 7.7 |
| 18.5 | 1.26 | 1.74 | 1.59 | 1.61 | 2.01 | 2.07 | 1.408 | 0.673 | 126.15 | 9.9 |
| 19.0 | 1.24 | 1.30 | 1.33 | 2.01 | 2.56 | 2.62 | 1.417 | 0.846 | 162.86 | 13.5 |
| 19.5 | 1.13 | 0.62 | 0.75 | 2.16 | 2.68 | 2.71 | 1.320 | 0.953 | 188.28 | 16.1 |
| 20.0 | 0.59 | 0.15 | 0.20 | 2.69 | 2.12 | 2.56 | 1.182 | 1.040 | 210.78 | 19.3 |
| 20.5 | -0.04 | 0.34 | -0.01 | 2.04 | 1.78 | 2.19 | 1.025 | 0.977 | 202.92 | 18.9 |
| 21.0 | 0.12 | 0.43 | -0.06 | 1.72 | 1.92 | 1.85 | 0.999 | 0.915 | 194.74 | 17.5 |
| 21.5 | 0.11 | 0.10 | -0.07 | 1.58 | 1.89 | 1.68 | 0.938 | 0.914 | 199.11 | 18.3 |
| 22.0 | 0.22 | 0.20 | 0.05 | 1.42 | 1.69 | 1.60 | 0.932 | 0.843 | 187.95 | 16.1 |
| 22.5 | 0.33 | 0.24 | 0.00 | 1.48 | 1.61 | 1.47 | 0.927 | 0.818 | 186.64 | 15.6 |

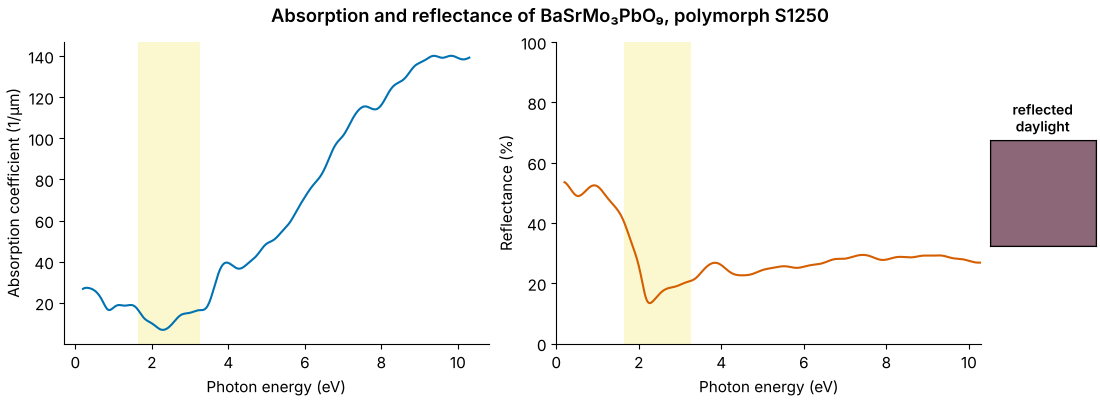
The absorption coefficient of the mean permittivity (left), and the reflectance face on as a mean over polarisations, smoothed by 0.05 eV (middle). Yellow marks the visible range. The square is the colour of reflected daylight.

Reflected daylight has the CIELAB coordinates L* 48, a* 18, b* -3, which is pale purple-red.

These are the most prominent peaks of the mean ε₂ between bands below 10 eV, after smoothing by 0.1 eV.

| Energy (eV) | ε₂ |
| --- | --- |
| 1.08 | 5.00 |
| 3.86 | 4.95 |
| 6.80 | 6.25 |

#### Energy loss and films

A fast electron loses energy in proportion to −Im(1/ε), which peaks at a plasmon, where ε₁ passes through zero. A peak at which ε₁ stays far from zero comes from transitions between bands, and the main plasmon can lie above the range shown. Local fields, which are left out, move such peaks.

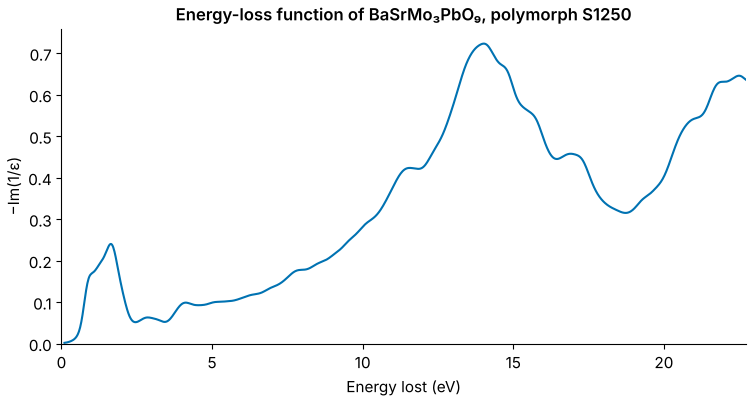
The loss function of the mean permittivity, as fast electrons would see it at small angles, smoothed by 0.1 eV.

| Peak (eV) | −Im(1/ε) | ε₁ there | ε₂ there |
| --- | --- | --- | --- |
| 1.64 | 0.24 | 1.53 | 3.15 |
| 14.02 | 0.72 | 0.33 | 1.29 |

A free-standing film of thickness d passes the share |(1 − r²) e^(iδ) / (1 − r² e^(2iδ))|² of the light, with r = (√ε − 1)/(√ε + 1) and δ = 2π √ε d/λ. The table gives it in %, for the mean permittivity.

| Wavelength (nm) | 5 nm | 20 nm | 50 nm |
| --- | --- | --- | --- |
| 193 | 45.2 | 12.5 | 1.1 |
| 248 | 57.8 | 21.6 | 6.1 |
| 355 | 73.7 | 33.7 | 24.5 |
| 405 | 81.0 | 44.1 | 28.2 |
| 486 | 87.1 | 54.8 | 33.7 |
| 589 | 91.8 | 70.5 | 46.5 |
| 656 | 90.7 | 68.8 | 44.3 |
| 1064 | 85.5 | 56.8 | 29.7 |
| 1550 | 91.0 | 68.7 | 40.2 |
| 2500 | 86.1 | 48.6 | 16.1 |

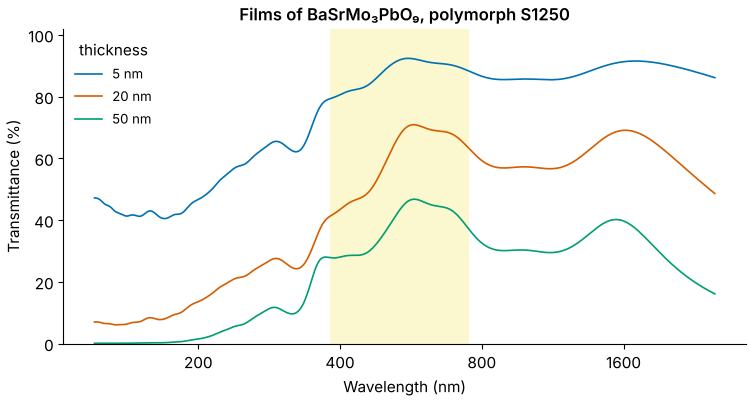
The transmittance of free-standing films of fine grains. Yellow marks the visible range.

#### Error bars

Each value was found again on each mesh alone. Its error bar is their standard deviation. The meshes are close to each other, so that covers only part of the sampling's error, and not the smearing, the functional or the assumed damping. Every mesh has the carriers' plasma energies, whose own error is left out.

|  | Value | 8×6×4 | 9×6×4 | 10×7×5 | ± |
| --- | --- | --- | --- | --- | --- |
| Plasma edge along x, where ε₁ first rises through zero (eV) | 2.12 | 2.12 | 2.12 | 2.11 | 0.01 |
| Reflectance at 193 nm (%) | 26.5 | 26.5 | 26.5 | 26.7 | 0.1 |
| Reflectance at 450 nm (%) | 18.5 | 18.5 | 18.4 | 18.6 | 0.1 |
| Reflectance at 589 nm (%) | 18.8 | 19.2 | 18.9 | 18.3 | 0.5 |
| Reflectance at 1550 nm (%) | 51.9 | 51.9 | 51.9 | 51.8 | 0.1 |

#### Limits

n, k, α, the loss function and the films use the plain mean of ε, which is rough wherever ε₁ has unlike signs along the axes.



## Fermi surface and conduction of BaSrMo3PbO9 (S1250)

The bands are VASP's, in r²SCAN, with a Hubbard U where the polymorph has one.

The values are those of state S1250, which stands for the polymorph.

The cell, in Å, is the one relaxed in r²SCAN+rVV10, with 15 atoms. Tensors are in its Cartesian frame.

```
    3.8884     0.0000     0.0020
    0.0000     5.8141     0.0000
   -0.1650     0.0000     8.5494
```

The density was found in r²SCAN+U, in VASP, with plane waves to 500 eV on an 8×6×4 mesh. 2 atoms start with a moment (parallel, which needn't be the lowest order), and on the density's mesh the cell ends with 2.02 μB. The moments are kept fully ordered at every temperature. U − J is 0.6 eV on Mo, as fixed by matching HSE06's moment in this compound. The levels were then calculated on an 18×12×8 mesh, at 518 distinct points, and BoltzTraP2's Fourier series carried them to a 125×99×63 one. All that took 2626 s on 16 CPUs (AMD EPYC). These are the levels of the 8 bands that come nearest to the Fermi level, in eV from VASP's value of it, at the 120 points where one is nearest.

| k | Band 65↑ | Band 66↑ | Band 67↑ | Band 68↑ | Band 69↑ | Band 65↓ | Band 66↓ | Band 67↓ |
| --- | --- | --- | --- | --- | --- | --- | --- | --- |
| (−0.222, 0.333, 0.125) | −0.527 | −0.348 | −0.269 | 0.000 | 0.325 | −0.302 | 0.255 | 1.188 |
| (−0.278, 0.167, 0.25) | −0.406 | −0.131 | 0.097 | 0.195 | 0.576 | 0.000 | 0.652 | 1.423 |
| (0.278, 0, 0.375) | −0.657 | −0.205 | 0.096 | 0.312 | 0.576 | −0.001 | 0.687 | 1.245 |
| (0.167, 0.25, 0.5) | −0.816 | −0.689 | −0.509 | −0.250 | 0.001 | −0.547 | −0.113 | 0.866 |
| (−0.278, 0.25, 0.125) | −0.295 | −0.122 | 0.081 | 0.207 | 0.595 | −0.002 | 0.648 | 1.480 |
| (0.278, 0.083, 0.375) | −0.626 | −0.196 | 0.095 | 0.300 | 0.582 | 0.004 | 0.681 | 1.280 |
| (0.222, 0.167, 0.375) | −0.586 | −0.539 | −0.290 | −0.004 | 0.290 | −0.322 | 0.280 | 1.133 |
| (0.278, 0.333, 0) | −0.297 | −0.141 | 0.056 | 0.266 | 0.642 | 0.006 | 0.646 | 1.542 |
| (−0.278, 0, 0.375) | −0.648 | −0.182 | 0.093 | 0.281 | 0.573 | 0.006 | 0.670 | 1.255 |
| (0.278, 0.25, 0.125) | −0.291 | −0.143 | 0.084 | 0.218 | 0.595 | −0.007 | 0.661 | 1.489 |
| (−0.222, 0.083, 0.375) | −0.652 | −0.560 | −0.307 | 0.007 | 0.287 | −0.330 | 0.272 | 1.126 |
| (−0.167, 0.333, 0.375) | −0.789 | −0.614 | −0.381 | −0.320 | −0.007 | −0.504 | −0.116 | 0.819 |
| (0.222, 0.333, 0.125) | −0.524 | −0.329 | −0.290 | −0.008 | 0.326 | −0.307 | 0.268 | 1.203 |
| (0.278, 0.167, 0.25) | −0.407 | −0.170 | 0.102 | 0.233 | 0.577 | −0.008 | 0.673 | 1.426 |
| (−0.222, 0.417, 0.25) | −0.485 | −0.361 | −0.269 | −0.008 | 0.325 | −0.258 | 0.231 | 1.188 |
| (0.167, 0.333, 0.375) | −0.780 | −0.606 | −0.397 | −0.319 | −0.008 | −0.510 | −0.101 | 0.831 |
| (−0.167, 0.083, 0.25) | −0.858 | −0.657 | −0.492 | −0.331 | −0.009 | −0.626 | −0.090 | 0.839 |
| (−0.278, 0.083, 0.375) | −0.619 | −0.172 | 0.092 | 0.270 | 0.580 | 0.010 | 0.665 | 1.288 |
| (−0.222, 0.5, 0.25) | −0.482 | −0.365 | −0.271 | 0.011 | 0.327 | −0.252 | 0.227 | 1.210 |
| (−0.167, 0.25, 0.125) | −0.850 | −0.649 | −0.313 | −0.293 | 0.012 | −0.587 | −0.091 | 0.838 |
| (0.278, 0.5, 0.375) | −0.285 | −0.012 | 0.035 | 0.175 | 0.652 | 0.079 | 0.589 | 1.540 |
| (0.278, 0.25, 0) | −0.265 | −0.132 | 0.078 | 0.216 | 0.587 | −0.013 | 0.659 | 1.500 |
| (0.167, 0.25, 0.125) | −0.859 | −0.627 | −0.338 | −0.284 | 0.013 | −0.598 | −0.075 | 0.850 |
| (0.278, 0.333, 0.125) | −0.305 | −0.135 | 0.058 | 0.253 | 0.643 | 0.013 | 0.645 | 1.532 |
| (0.278, 0.25, 0.25) | −0.364 | −0.142 | 0.089 | 0.223 | 0.609 | 0.013 | 0.653 | 1.462 |
| (0.278, 0.417, 0.5) | −0.299 | −0.013 | 0.066 | 0.149 | 0.640 | 0.086 | 0.581 | 1.500 |
| (−0.278, 0.083, 0.25) | −0.437 | −0.147 | 0.102 | 0.200 | 0.550 | −0.015 | 0.664 | 1.409 |
| (0.278, 0, 0.5) | −0.759 | −0.199 | 0.091 | 0.323 | 0.588 | 0.015 | 0.677 | 1.187 |
| (−0.278, 0.333, 0.125) | −0.309 | −0.129 | 0.059 | 0.255 | 0.643 | 0.016 | 0.635 | 1.520 |
| (0.278, 0.417, 0) | −0.334 | −0.151 | 0.040 | 0.303 | 0.686 | 0.017 | 0.636 | 1.571 |
| (0.167, 0.083, 0.25) | −0.907 | −0.644 | −0.487 | −0.289 | −0.017 | −0.657 | −0.060 | 0.849 |
| (0.278, 0.167, 0.375) | −0.544 | −0.171 | 0.092 | 0.269 | 0.597 | 0.017 | 0.663 | 1.361 |
| (0.222, 0.167, 0.5) | −0.639 | −0.547 | −0.306 | 0.017 | 0.296 | −0.307 | 0.266 | 1.126 |
| (0.167, 0, 0) | −0.681 | −0.580 | −0.557 | −0.262 | −0.182 | −0.646 | −0.019 | 0.780 |
| (0.167, 0.167, 0.25) | −0.889 | −0.611 | −0.446 | −0.332 | 0.019 | −0.626 | −0.069 | 0.821 |
| (0.278, 0.083, 0.5) | −0.717 | −0.189 | 0.090 | 0.309 | 0.592 | 0.019 | 0.671 | 1.227 |
| (−0.278, 0, 0.25) | −0.449 | −0.154 | 0.103 | 0.204 | 0.540 | −0.020 | 0.668 | 1.401 |
| (−0.278, 0.25, 0.25) | −0.367 | −0.113 | 0.084 | 0.203 | 0.610 | 0.020 | 0.635 | 1.449 |
| (0.278, 0.5, 0) | −0.352 | −0.155 | 0.034 | 0.318 | 0.703 | 0.021 | 0.632 | 1.580 |
| (0.222, 0.5, 0.25) | −0.459 | −0.345 | −0.292 | −0.021 | 0.333 | −0.255 | 0.244 | 1.220 |
| (−0.167, 0.5, 0.25) | −0.824 | −0.689 | −0.303 | −0.185 | 0.021 | −0.503 | −0.132 | 0.907 |
| (0.222, 0.333, 0) | −0.537 | −0.343 | −0.275 | 0.022 | 0.323 | −0.314 | 0.265 | 1.224 |
| (0.167, 0.25, 0) | −0.841 | −0.677 | −0.282 | −0.250 | −0.023 | −0.599 | −0.080 | 0.893 |
| (0.167, 0, 0.125) | −0.817 | −0.587 | −0.427 | −0.323 | −0.136 | −0.661 | −0.023 | 0.814 |
| (−0.278, 0.167, 0.125) | −0.289 | −0.122 | 0.101 | 0.165 | 0.549 | −0.023 | 0.661 | 1.453 |
| (−0.222, 0, 0.375) | −0.683 | −0.572 | −0.311 | 0.023 | 0.283 | −0.337 | 0.274 | 1.128 |
| (−0.278, 0.167, 0.375) | −0.542 | −0.146 | 0.089 | 0.243 | 0.597 | 0.023 | 0.648 | 1.359 |
| (0.278, 0.083, 0.25) | −0.443 | −0.190 | 0.106 | 0.249 | 0.553 | −0.024 | 0.689 | 1.395 |
| (0.278, 0.417, 0.125) | −0.327 | −0.133 | 0.038 | 0.283 | 0.680 | 0.025 | 0.633 | 1.565 |
| (−0.167, 0.167, 0.25) | −0.860 | −0.618 | −0.447 | −0.360 | 0.025 | −0.601 | −0.094 | 0.808 |
| (0.167, 0.25, 0.375) | −0.843 | −0.643 | −0.474 | −0.292 | 0.025 | −0.562 | −0.098 | 0.843 |
| (−0.167, 0, 0.25) | −0.855 | −0.675 | −0.510 | −0.312 | −0.026 | −0.635 | −0.089 | 0.875 |
| (0.167, 0.083, 0) | −0.724 | −0.610 | −0.478 | −0.265 | −0.158 | −0.639 | −0.028 | 0.799 |
| (−0.278, 0.417, 0.125) | −0.330 | −0.138 | 0.045 | 0.293 | 0.679 | 0.028 | 0.625 | 1.554 |
| (0.278, 0.5, 0.5) | −0.275 | 0.028 | 0.038 | 0.139 | 0.643 | 0.092 | 0.574 | 1.533 |
| (0.278, 0.167, 0.125) | −0.288 | −0.156 | 0.107 | 0.193 | 0.551 | −0.029 | 0.677 | 1.456 |
| (0.278, 0.5, 0.125) | −0.339 | −0.133 | 0.031 | 0.294 | 0.695 | 0.029 | 0.629 | 1.576 |
| (0.222, 0, 0.25) | −0.592 | −0.462 | −0.275 | −0.029 | 0.223 | −0.373 | 0.313 | 1.148 |
| (0.278, 0, 0.25) | −0.457 | −0.198 | 0.107 | 0.257 | 0.544 | −0.029 | 0.694 | 1.381 |
| (−0.278, 0.5, 0.375) | −0.287 | −0.029 | 0.042 | 0.198 | 0.650 | 0.083 | 0.580 | 1.537 |
| (0.167, 0.083, 0.125) | −0.826 | −0.578 | −0.427 | −0.322 | −0.110 | −0.652 | −0.030 | 0.802 |
| (−0.222, 0.167, 0.375) | −0.574 | −0.525 | −0.295 | −0.031 | 0.294 | −0.309 | 0.263 | 1.116 |
| (−0.167, 0.25, 0.375) | −0.837 | −0.646 | −0.469 | −0.305 | 0.031 | −0.550 | −0.113 | 0.824 |
| (0.278, 0.167, 0.5) | −0.610 | −0.161 | 0.087 | 0.274 | 0.603 | 0.031 | 0.652 | 1.324 |
| (0.167, 0.5, 0.25) | −0.795 | −0.680 | −0.308 | −0.222 | 0.032 | −0.502 | −0.111 | 0.919 |
| (0.278, 0.5, 0.25) | −0.311 | −0.081 | 0.032 | 0.243 | 0.673 | 0.053 | 0.613 | 1.556 |
| (−0.278, 0.5, 0.125) | −0.342 | −0.141 | 0.039 | 0.308 | 0.692 | 0.033 | 0.622 | 1.566 |
| (0.278, 0.333, 0.25) | −0.330 | −0.113 | 0.066 | 0.226 | 0.641 | 0.033 | 0.632 | 1.503 |
| (−0.167, 0.417, 0.25) | −0.832 | −0.672 | −0.309 | −0.218 | 0.033 | −0.511 | −0.128 | 0.879 |
| (0.222, 0.417, 0.25) | −0.469 | −0.334 | −0.295 | −0.034 | 0.329 | −0.262 | 0.249 | 1.199 |
| (0.278, 0.167, 0) | −0.243 | −0.132 | 0.101 | 0.169 | 0.538 | −0.035 | 0.671 | 1.464 |
| (0.278, 0.25, 0.375) | −0.444 | −0.132 | 0.087 | 0.230 | 0.616 | 0.036 | 0.638 | 1.431 |
| (0.222, 0.417, 0.125) | −0.527 | −0.360 | −0.301 | 0.037 | 0.366 | −0.291 | 0.254 | 1.239 |
| (0.167, 0, 0.25) | −0.914 | −0.656 | −0.505 | −0.263 | −0.037 | −0.668 | −0.058 | 0.891 |
| (0.222, 0.083, 0.375) | −0.670 | −0.575 | −0.299 | 0.038 | 0.284 | −0.344 | 0.290 | 1.134 |
| (−0.278, 0.333, 0.25) | −0.334 | −0.102 | 0.065 | 0.227 | 0.641 | 0.039 | 0.618 | 1.489 |
| (0.278, 0.417, 0.375) | −0.303 | −0.039 | 0.054 | 0.180 | 0.648 | 0.073 | 0.596 | 1.515 |
| (−0.278, 0.083, 0.125) | −0.289 | −0.126 | 0.114 | 0.140 | 0.518 | −0.040 | 0.669 | 1.450 |
| (0.167, 0.417, 0.25) | −0.810 | −0.657 | −0.319 | −0.247 | 0.040 | −0.513 | −0.106 | 0.888 |
| (−0.278, 0.25, 0.375) | −0.445 | −0.110 | 0.083 | 0.214 | 0.617 | 0.041 | 0.626 | 1.417 |
| (0.167, 0.417, 0.375) | −0.720 | −0.608 | −0.364 | −0.295 | −0.041 | −0.471 | −0.104 | 0.844 |
| (0.222, 0.25, 0.5) | −0.504 | −0.489 | −0.294 | −0.041 | 0.286 | −0.275 | 0.252 | 1.125 |
| (0.111, 0.5, 0) | −1.179 | −1.097 | −0.347 | −0.175 | −0.043 | −0.740 | −0.475 | 0.779 |
| (0.222, 0.083, 0.25) | −0.580 | −0.453 | −0.269 | −0.043 | 0.236 | −0.365 | 0.309 | 1.130 |
| (0.278, 0.417, 0.25) | −0.314 | −0.091 | 0.043 | 0.237 | 0.665 | 0.048 | 0.618 | 1.540 |
| (−0.278, 0.5, 0.25) | −0.314 | −0.096 | 0.043 | 0.265 | 0.669 | 0.058 | 0.601 | 1.547 |
| (−0.278, 0.417, 0.375) | −0.305 | −0.043 | 0.053 | 0.196 | 0.646 | 0.077 | 0.586 | 1.507 |
| (0.167, 0.25, 0.25) | −0.866 | −0.587 | −0.413 | −0.333 | 0.044 | −0.584 | −0.081 | 0.821 |
| (−0.167, 0.417, 0.375) | −0.742 | −0.622 | −0.330 | −0.293 | −0.045 | −0.469 | −0.120 | 0.838 |
| (0.167, 0.167, 0.5) | −0.893 | −0.728 | −0.645 | −0.186 | 0.045 | −0.601 | −0.116 | 0.917 |
| (0.278, 0.083, 0.125) | −0.289 | −0.169 | 0.117 | 0.184 | 0.521 | −0.046 | 0.688 | 1.444 |
| (0.167, 0.167, 0.375) | −0.902 | −0.687 | −0.580 | −0.231 | 0.046 | −0.614 | −0.097 | 0.879 |
| (−0.278, 0, 0.125) | −0.289 | −0.129 | 0.114 | 0.136 | 0.507 | −0.047 | 0.672 | 1.466 |
| (−0.167, 0.25, 0.25) | −0.857 | −0.605 | −0.391 | −0.346 | 0.047 | −0.568 | −0.103 | 0.807 |
| (0.167, 0.333, 0.5) | −0.733 | −0.648 | −0.398 | −0.307 | −0.047 | −0.493 | −0.111 | 0.835 |
| (−0.167, 0, 0.125) | −0.738 | −0.604 | −0.509 | −0.318 | −0.126 | −0.636 | −0.048 | 0.804 |
| (−0.167, 0.333, 0.25) | −0.846 | −0.635 | −0.336 | −0.288 | 0.048 | −0.535 | −0.116 | 0.836 |
| (0.167, 0.167, 0.125) | −0.844 | −0.586 | −0.399 | −0.311 | −0.051 | −0.628 | −0.049 | 0.813 |
| (−0.167, 0.167, 0.125) | −0.813 | −0.610 | −0.408 | −0.309 | −0.049 | −0.611 | −0.069 | 0.802 |
| (−0.278, 0.417, 0.25) | −0.318 | −0.098 | 0.049 | 0.254 | 0.662 | 0.053 | 0.605 | 1.530 |
| (0.278, 0.25, 0.5) | −0.480 | −0.118 | 0.083 | 0.228 | 0.617 | 0.049 | 0.627 | 1.408 |
| (0.167, 0.333, 0.25) | −0.838 | −0.613 | −0.363 | −0.293 | 0.050 | −0.543 | −0.095 | 0.846 |
| (0.167, 0, 0.375) | −0.966 | −0.715 | −0.713 | −0.151 | 0.050 | −0.665 | −0.098 | 0.969 |
| (0.167, 0.167, 0) | −0.789 | −0.642 | −0.365 | −0.269 | −0.099 | −0.621 | −0.051 | 0.842 |
| (0.222, 0.25, 0) | −0.515 | −0.309 | −0.253 | −0.051 | 0.256 | −0.334 | 0.282 | 1.183 |
| (0.167, 0.083, 0.375) | −0.948 | −0.715 | −0.670 | −0.175 | 0.052 | −0.651 | −0.098 | 0.930 |
| (0.278, 0.083, 0) | −0.230 | −0.138 | 0.118 | 0.138 | 0.506 | −0.053 | 0.679 | 1.449 |
| (0.278, 0, 0.125) | −0.290 | −0.174 | 0.118 | 0.184 | 0.510 | −0.053 | 0.692 | 1.451 |
| (0.222, 0.25, 0.375) | −0.509 | −0.460 | −0.280 | −0.053 | 0.292 | −0.290 | 0.265 | 1.131 |
| (−0.167, 0.083, 0.125) | −0.767 | −0.591 | −0.488 | −0.316 | −0.103 | −0.629 | −0.054 | 0.794 |
| (−0.222, 0.417, 0.125) | −0.537 | −0.375 | −0.284 | 0.054 | 0.362 | −0.288 | 0.243 | 1.226 |
| (−0.222, 0.333, 0.25) | −0.493 | −0.360 | −0.264 | −0.054 | 0.316 | −0.275 | 0.242 | 1.149 |
| (−0.167, 0.167, 0.375) | −0.883 | −0.693 | −0.577 | −0.255 | 0.054 | −0.596 | −0.114 | 0.858 |
| (0.222, 0.5, 0.125) | −0.528 | −0.372 | −0.307 | 0.055 | 0.381 | −0.286 | 0.249 | 1.252 |
| (0.222, 0, 0.375) | −0.704 | −0.586 | −0.303 | 0.055 | 0.280 | −0.352 | 0.294 | 1.129 |
| (0.167, 0.333, 0) | −0.881 | −0.710 | −0.302 | −0.158 | 0.057 | −0.578 | −0.108 | 0.941 |
| (−0.167, 0, 0.375) | −0.932 | −0.724 | −0.715 | −0.180 | 0.057 | −0.642 | −0.117 | 0.949 |
| (0.278, 0.333, 0.375) | −0.357 | −0.085 | 0.076 | 0.197 | 0.634 | 0.057 | 0.613 | 1.477 |
| (0.167, 0.5, 0.375) | −0.681 | −0.633 | −0.346 | −0.283 | −0.057 | −0.456 | −0.105 | 0.870 |
| (0.111, 0, 0.5) | −1.246 | −1.129 | −0.864 | −0.243 | −0.058 | −0.897 | −0.478 | 0.890 |

For the density VASP printed:

```
       N       E                     dE             d eps       ncg     rms          rms(c)
DAV:   1     0.241610153943E+04    0.24161E+04   -0.62485E+04 29416   0.197E+03
DAV:   2     0.202479884809E+03   -0.22136E+04   -0.20545E+04 31636   0.900E+02
DAV:   3    -0.300457334833E+03   -0.50294E+03   -0.48274E+03 37300   0.409E+02
DAV:   4    -0.354012861551E+03   -0.53556E+02   -0.52350E+02 44036   0.161E+02
DAV:   5    -0.357715420792E+03   -0.37026E+01   -0.35363E+01 43688   0.408E+01
DAV:   6    -0.358121158063E+03   -0.40574E+00   -0.38500E+00 47224   0.109E+01    0.325E+01
DAV:   7    -0.277167607077E+03    0.80954E+02   -0.27852E+01 42904   0.449E+01    0.178E+01
DAV:   8    -0.270792469593E+03    0.63751E+01   -0.48520E+01 47648   0.393E+01    0.110E+01
DAV:   9    -0.271303502148E+03   -0.51103E+00   -0.40759E+00 42036   0.144E+01    0.962E+00
DAV:  10    -0.271288980517E+03    0.14522E-01   -0.33115E-01 45296   0.366E+00    0.788E+00
DAV:  11    -0.271377378909E+03   -0.88398E-01   -0.34683E-01 43874   0.344E+00    0.517E+00
DAV:  12    -0.271379258028E+03   -0.18791E-02   -0.61976E-01 39152   0.665E+00    0.140E+00
DAV:  13    -0.271392957071E+03   -0.13699E-01   -0.10380E-01 44394   0.245E+00    0.773E-01
DAV:  14    -0.271397815333E+03   -0.48583E-02   -0.17016E-02 40144   0.749E-01    0.536E-01
DAV:  15    -0.271402000295E+03   -0.41850E-02   -0.16132E-02 42994   0.533E-01    0.279E-01
DAV:  16    -0.271403957856E+03   -0.19576E-02   -0.68283E-03 40264   0.281E-01    0.174E-01
DAV:  17    -0.271405104261E+03   -0.11464E-02   -0.50958E-03 39266   0.198E-01    0.156E-01
DAV:  18    -0.271405991632E+03   -0.88737E-03   -0.64911E-03 36840   0.188E-01    0.109E-01
DAV:  19    -0.271406367657E+03   -0.37603E-03   -0.16833E-03 37972   0.126E-01    0.755E-02
DAV:  20    -0.271406566780E+03   -0.19912E-03   -0.31309E-03 37760   0.143E-01    0.464E-02
DAV:  21    -0.271406657416E+03   -0.90636E-04   -0.58459E-04 37114   0.854E-02    0.353E-02
DAV:  22    -0.271406672101E+03   -0.14685E-04   -0.34247E-05 21746   0.510E-02    0.223E-02
DAV:  23    -0.271406674520E+03   -0.24186E-05   -0.26808E-05 18522   0.369E-02
   1 F= -.27140667E+03 E0= -.27140194E+03  d E =-.947745E-02  mag=     2.0171
```

### The Fermi surface

Counting the electrons on the fine mesh at 300 K puts the Fermi level +80 meV from VASP's. The sheets are:

| Band | Share of the zone filled | States per eV and cell | Speed (10⁶ m/s) | Width (eV) |
| --- | --- | --- | --- | --- |
| 66↑ | 0.620 | 0.297 | 0.64 | 2.39 |
| 67↑ | 0.556 | 0.291 | 0.65 | 1.93 |
| 68↑ | 0.497 | 0.402 | 0.48 | 1.70 |
| 69↑ | 0.363 | 0.448 | 0.44 | 1.94 |
| 65↓ | 0.576 | 0.330 | 0.57 | 2.06 |
| 66↓ | 0.388 | 0.306 | 0.61 | 2.44 |

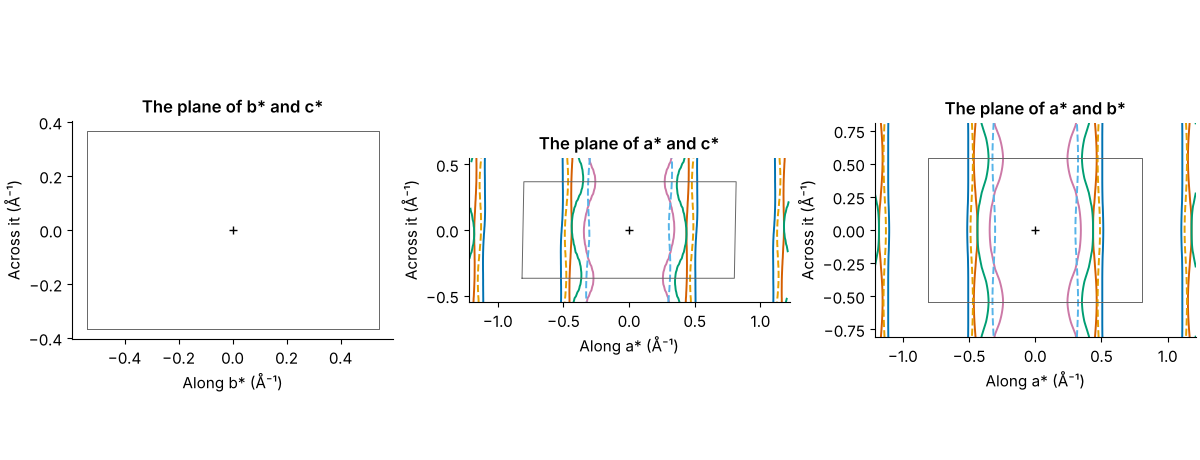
The Fermi surface of BaSrMo3PbO9 (S1250), cut by three planes through Γ, which the cross marks. The grey outline is one cell of the reciprocal lattice, whose a*, b* and c* lie along the Cartesian directions (1.00, 0.00, 0.02), (0.00, 1.00, 0.00) and (0.00, 0.00, 1.00). No sheet crosses a plane that is empty. Colours tell the bands apart. Dashed lines are those of spin ↓, the minority.

### Conduction

With one time τ between collisions, σ/τ = e² ∑ vv (−∂f/∂E) over a unit volume. At 300 K, in 10¹⁹ S/(m s), it is:

```
   52.683     0.000     0.031
    0.000     0.291     0.000
    0.031     0.000     0.513
```

Each principal value gives a plasma energy ħ√(σ/τε₀). With one free path λ instead, σ/λ is the same sum with each term over its speed. In 10¹⁴ S/m² it is:

```
    9.269     0.000     0.005
    0.000     0.061     0.000
    0.005     0.000     0.107
```

6 bands cross the Fermi level, with 0.14 states per eV and atom and a root mean square speed of 0.56×10⁶ m/s. The unscreened plasma energies along the principal axes are 0.38, 0.50 and 5.1 eV. The product of the resistivity and the free path is 32×10⁻¹⁶ Ω m², the inverse of the mean σ/λ, which is for grains side by side.

| T (K) | Fermi level (meV) | States per eV and atom | σ/τ (S/(m s)) | σ/τ on the coarser mesh | S (μV/K) | S on the coarser mesh |
| --- | --- | --- | --- | --- | --- | --- |
| 300 | +80 | 0.138 | 1.78×10²⁰ | 1.73×10²⁰ | −1.2 | −2.6 |
| 600 | +82 | 0.141 | 1.77×10²⁰ | 1.72×10²⁰ | −3.0 | −5.3 |
| 900 | +86 | 0.149 | 1.75×10²⁰ | 1.71×10²⁰ | −4.9 | −7.8 |

### Limits

The crystal conducts over twenty times better along (1.00, 0.00, 0.00) than across it. A metal so nearly one-dimensional is prone to a distortion or a spin wave that a larger cell would allow. Across that axis band transport hardly applies. Two bands touch within 0.1 eV of the Fermi level. The Fourier series rounds that crossing, which tends to make the density of states too high and the speeds too low. Spin–orbit coupling, which is strong on Pb, may split bands and reshape the sheets. A mesh twice as coarse, on the same density, changes the mean σ/τ by 3%, and a Fourier series smooths the places where bands cross. Spin–orbit coupling is left out. The time between collisions wasn't calculated, since that needs the coupling to phonons, so no resistivity is predicted. One time for all carriers often gives a metal's Seebeck coefficient the wrong sign.
